# Simulated properties of K4CrIr2O8, polymorph S6

The nominal charges in K4CrIr2O8 are K +1, Cr +4, Ir +4 and O -2. A structure search gave the polymorphs and their orderings their names. “The learned potential” is the interatomic potential of that search. Our DFT code, like VASP, is a plane-wave DFT code. r²SCAN+EpsX is a hybrid whose share of exact exchange is set by the crystal's calculated ε∞. These logs supplement a report on the compound, whose other calculations supply the inputs that aren't derived here.

S6, an ordered state, as relaxed in r²SCAN+rVV10 with no U, in fractional coordinates:
P-1; a 5.438, b 8.607, c 11.567, α 75.4, β 88.5, γ 89.9
K 2i 0.218 0.868 0.892
K 2i 0.780 0.564 0.383
K 2i 0.761 0.581 0.857
K 2i 0.242 0.893 0.281
Cr 2i 0.663 0.734 0.093
Ir 2i 0.284 0.207 0.410
Ir 2i 0.728 0.201 0.408
O 2i 0.508 0.148 0.294
O 2i 0.013 0.162 0.313
O 2i 0.275 0.155 0.042
O 2i 0.213 0.187 0.807
O 2i 0.363 0.725 0.115
O 2i 0.998 0.256 0.500
O 2i 0.508 0.263 0.524
O 2i 0.763 0.550 0.105
K has 5 to 7 O at 2.56–3.09 Å; Cr has 4 O at 1.64–1.65 Å; Ir has 4 O at 1.94–1.97 Å; Ir–Ir contacts of 2.42 Å.
By those neighbours, the K polyhedra share corners, edges and faces with one another and form a three-dimensional network; no two Cr share an anion; the Ir polyhedra share edges with one another and form chains. All the bonds between cations and anions together form a three-dimensional network.

A calculation below may use another cell or other axes, or relax the structure again.

## Magnetism of K4CrIr2O8, polymorph S6

These runs look for the magnetic ground state. They fix a Hubbard U, try several fillings of the open shells, and go on to compare spin orders where there are any to compare.

Starting structure, polymorph S6, as r²SCAN+rVV10 relaxed it
atoms  volume (Å³ an atom)
30     17.460

Our DFT code, linear response in r²SCAN+U, polymorph S6, in a first state, with U in = Cr 4.0 eV, Ir 4.0 eV, cell repeated 2×1×1
Crystal: 60 atoms, lattice volume = 1047.622 Å³
Cr (atom 24 and its equivalents): n₀ = 4.3701, χ₀ = -0.5753 eV⁻¹, χ = -0.1397 eV⁻¹, U = 5.419 eV
Ir (atom 26 and its equivalents): n₀ = 7.3403, χ₀ = -0.4198 eV⁻¹, χ = -0.1642 eV⁻¹, U = 3.618 eV
Ir (atom 28 and its equivalents): n₀ = 7.2511, χ₀ = -0.3830 eV⁻¹, χ = -0.1594 eV⁻¹, U = 3.559 eV

Our DFT code, linear response in r²SCAN+U, polymorph S6, in the lowest state of the search below, with U in = Cr 5.42 eV, Ir 3.59 eV, cell repeated 2×1×1
Crystal: 60 atoms, lattice volume = 1047.622 Å³
Cr (atom 24 and its equivalents): n₀ = 4.3556, χ₀ = -0.5754 eV⁻¹, χ = -0.1398 eV⁻¹, U = 5.417 eV
Cr (atom 25 and its equivalents): n₀ = 4.3556, χ₀ = -0.5754 eV⁻¹, χ = -0.1398 eV⁻¹, U = 5.416 eV
Ir (atom 26 and its equivalents): n₀ = 7.2812, χ₀ = -0.4061 eV⁻¹, χ = -0.1639 eV⁻¹, U = 3.542 eV
Ir (atom 27 and its equivalents): n₀ = 7.2812, χ₀ = -0.4061 eV⁻¹, χ = -0.1639 eV⁻¹, U = 3.542 eV
Ir (atom 28 and its equivalents): n₀ = 7.3114, χ₀ = -0.4286 eV⁻¹, χ = -0.1656 eV⁻¹, U = 3.615 eV
Ir (atom 29 and its equivalents): n₀ = 7.3114, χ₀ = -0.4286 eV⁻¹, χ = -0.1656 eV⁻¹, U = 3.615 eV

U by element, polymorph S6. The U used comes from the state before the last search, as the mean over that element's sites, and the last column is how far it moves when recalculated in that search's lowest state
element  U used (eV)  from             change (eV)
Cr       5.42         linear response  0.0
Ir       3.59         linear response  -0.01

Occupation-matrix control in r²SCAN+U, polymorph S6, Cr with 2 electrons: 12 of 12 starts converged, and the lowest 12 end within 1 meV an ion of each other
above lowest (eV an ion)  gap (eV)  moments (μB)
0.0000                    1.04      O |m| 0.00 to 0.16 Cr +0.00,+0.00 Ir |m| 0.40 to 0.55

Occupation-matrix control in r²SCAN+U, polymorph S6, Ir with 5 electrons: 5 of 5 starts converged (the shell has 1 high-spin filling), and the lowest 5 are listed
start                        above lowest (eV an ion)  gap (eV)  moments (μB)
↑ z2 xz yz xy, ↓ yz          0.0000                    1.07      O |m| 0.00 to 0.15 Cr +0.00,+0.00 Ir |m| 0.43 to 0.53
↑ xz yz xy, ↓ yz xy          0.0000                    1.07      O |m| 0.00 to 0.15 Cr +0.00,+0.00 Ir |m| 0.43 to 0.53
↑ z2 xz yz xy, ↓ xz          0.0687                    0.62      O |m| 0.00 to 0.21 Cr -0.00,-0.00 Ir |m| 0.41 to 0.45
↑ z2 xz yz x2-y2 xy, ↓ none  0.0691                    0.44      O |m| 0.00 to 0.24 Cr +0.00,+0.00 Ir |m| 0.29 to 0.50
↑ xz yz xy, ↓ xz yz          0.0692                    0.43      O |m| 0.00 to 0.24 Cr +0.00,+0.00 Ir |m| 0.29 to 0.50

U-ramping in r²SCAN+U, polymorph S6
share of U  E (eV)        gap (eV)
0           -76002.82859  0.0
0.1         -76000.30087  0.0
0.2         -75997.78608  0.0
0.4         -75992.81112  0.125
0.6         -75987.87776  0.204
0.8         -75982.97027  0.298
1           -75978.09523  0.431

The routes to the ground state at that U, polymorph S6. Each is named for its start, which the run is free to leave. The fillings tried have the nominal charge's count of electrons, or one within an electron of it. Where none of them beat the state that the search began with, an element's lowest filling is that state's
route                          E (eV)        gap (eV)  moments (μB)
lowest of all                  -75978.37356  1.133     O |m| 0.00 to 0.15 Cr +0.00,-0.00 Ir -0.53,+0.53,-0.43,+0.43
each element's lowest filling  -75978.37195  1.072     O |m| 0.00 to 0.15 Cr +0.00,+0.00 Ir +0.53,+0.53,+0.43,+0.43
Our code's search              -75978.37356  1.133     O |m| 0.00 to 0.15 Cr +0.00,-0.00 Ir -0.53,+0.53,-0.43,+0.43
U-ramping                      -75978.09523  0.431     O |m| 0.00 to 0.24 Cr +0.00,+0.00 Ir +0.29,+0.29,+0.50,+0.50

Unlike fillings after relaxation of the cell and atoms in r²SCAN+U+D4, polymorph S6. The spin orders are calculated on filling 1
state      atoms  volume (Å³ an atom)  space group  E (eV)        gap (eV)  moments (μB)
filling 1  30     17.912               P-1          -75980.32373  1.25      O |m| 0.00 to 0.16 Cr -0.00,-0.00 Ir +0.45,+0.45,+0.46,+0.46
filling 2  30     17.925               P-1          -75980.32334  1.251     O |m| 0.00 to 0.16 Cr -0.00,-0.00 Ir +0.45,+0.45,+0.46,+0.46

The primitive cell to which the supercells and wavevectors below refer, and its spins, polymorph S6
a =   5.4917   0.0365  -0.0539  (Å; length 5.492)
b =   0.0163   8.6807  -0.1292  (Å; length 8.682)
c =  -0.3574  -2.6126  11.3142  (Å; length 11.617)
element  fractional position   moment (μB)
Ir       0.7183 0.7889 0.4026  +0.45
Ir       0.2823 0.2114 0.5970  +0.45
Ir       0.2671 0.7956 0.4003  +0.46
Ir       0.7334 0.2046 0.5993  +0.46

Collinear spin orders in r²SCAN+U, polymorph S6: the lowest 14 of 48, each against parallel spins in its own supercell (rows of the matrix on the primitive cell)
supercell    spins         above parallel (meV a primitive cell)  gap (eV)
102/011/003  uuddduududdu  -284.699                               1.44
100/011/002  udduduud      -284.479                               1.51
100/020/001  udduduud      -284.474                               1.51
101/011/002  udduduud      -284.170                               1.43
110/020/001  udduduud      -284.169                               1.43
100/010/002  uudddduu      -284.167                               1.50
100/010/001  uudd          -284.164                               1.50
200/010/001  uudddduu      -284.027                               1.40
101/010/002  uudddduu      -284.020                               1.40
100/010/002  udduduud      -281.482                               1.50
100/010/001  uddu          -281.480                               1.50
200/010/001  udduduud      -281.388                               1.36
101/010/002  udduduud      -281.381                               1.36
100/011/002  uudddduu      -281.177                               1.49

The order that is called the lowest from here on, polymorph S6
uuddduududdu in 102/011/003

Heisenberg fit, E = −Σ J s·s′ over pairs of unit spins within 10.0 Å, polymorph S6: 48 orders, rms energy 190.861 meV, rms miss of an order that is left out 0.299 meV
pair   distance (Å)  pairs a cell  J (meV)  error (meV)
Ir–Ir  2.48–2.48     2             -72.597  0.028
Ir–Ir  3.02–3.02     2             2.593    0.027
Ir–Ir  3.78–3.78     2             -0.794   0.014
Ir–Ir  4.50–4.54     2             -0.030   0.021
Ir–Ir  4.80–4.88     2             -0.016   0.025
Ir–Ir  5.49–5.49     4             1.232    0.008
Ir–Ir  6.04–6.04     2             0.015    0.015
Ir–Ir  6.49–6.57     2             -0.071   0.016
Ir–Ir  6.65–6.68     5             -0.004   0.008
Ir–Ir  6.84–6.84     1             0.073    0.039
Ir–Ir  7.97–7.97     2             -0.175   0.029
Ir–Ir  8.13–8.20     4             -0.004   0.008
Ir–Ir  8.51–8.51     2             -0.058   0.029
Ir–Ir  8.68–8.68     4             -0.008   0.007
Ir–Ir  8.82–8.82     2             0.011    0.025
Ir–Ir  8.99–9.07     4             -0.006   0.008
Ir–Ir  9.10–9.11     2             0.032    0.020
Ir–Ir  9.28–9.34     4             -0.016   0.018
Ir–Ir  9.50–9.50     2             -0.015   0.015
Ir–Ir  9.71–9.71     1             0.031    0.034
Ir–Ir  9.83–9.92     2             -0.022   0.026
Ir–Ir  10.00–10.00   1             -0.074   0.040

Our DFT code, HSE06, polymorph S6, the lowest order, run in supercell 102/011/003
Crystal: 90 atoms, lattice volume = 1612.046 Å³
Magnetization: 0.0000 μB (396.0000 up, 396.0000 down)
Absolute magnetization: 13.9304 μB (∫|ρ↑−ρ↓|, with the PAW one-centre terms)
E sigma→0 (E₀):  -227658.156244 eV

Our DFT code, HSE06, polymorph S6, a rival (uudd in 100/010/001), run in supercell 102/011/003
Crystal: 90 atoms, lattice volume = 1612.046 Å³
Magnetization: 0.0000 μB (396.0000 up, 396.0000 down)
Absolute magnetization: 13.5281 μB (∫|ρ↑−ρ↓|, with the PAW one-centre terms)
E sigma→0 (E₀):  -227658.129606 eV

That rival above the lowest order, polymorph S6. It is the closest among the orders that fit one supercell with the lowest, kept their moments before the hybrid and differ from it in the fitted pairs' alignments. The hybrid's difference is rounded to a hundredth of a meV
functional  meV a primitive cell
r²SCAN+U    0.534
HSE06       8.880
other orders that lie below that rival in r²SCAN+U and weren't run in HSE06: 5, the nearest within 0.219 meV of the lowest

The lowest order after its own relaxation in r²SCAN+U+D4, polymorph S6. A supercell has its own k-mesh, so this energy doesn't compare with the primitive cell's
state         atoms  volume (Å³ an atom)  space group  E (eV)         gap (eV)  moments (μB)
lowest order  90     17.911               P-1          -227941.84379  1.446     O |m| 0.00 to 0.17 Cr +0.00,+0.00,-0.00,+0.00,+0.00,-0.00 Ir |m| 0.60 to 0.62



Our DFT code, the lowest of the runs with spin–orbit coupling, polymorph S6. Fully relativistic potentials give this energy a zero of its own.
r²SCAN+U gives a shell that isn't half full too little orbital moment, in an f shell by several times, so its orbital and total moments here are unreliable
Magnetization: |M| = 0.0356 μB,  M = (+0.0009, -0.0292, -0.0203) μB
E sigma→0 (E₀):  -227619.789553 eV
--- Hubbard shell moments (per corrected site; Tr N in electrons; μ in μ_B) ---
  shell 0 (Cr): Tr N=4.3538  μ_S=(+0.0006, +0.0006, -0.0006)  μ_L=(+0.0001, +0.0001, +0.0002)  μ=(+0.0007, +0.0007, -0.0004)
  shell 1 (Cr): Tr N=4.3539  μ_S=(+0.0006, +0.0006, -0.0006)  μ_L=(+0.0001, +0.0001, +0.0002)  μ=(+0.0007, +0.0007, -0.0004)
  shell 2 (Ir): Tr N=7.2726  μ_S=(+0.5605, +0.4517, -0.5429)  μ_L=(+0.2831, +0.1347, -0.1949)  μ=(+0.8437, +0.5864, -0.7378)
  shell 3 (Ir): Tr N=7.2727  μ_S=(+0.5605, +0.4517, -0.5429)  μ_L=(+0.2831, +0.1346, -0.1949)  μ=(+0.8435, +0.5863, -0.7377)
  shell 4 (Ir): Tr N=7.2533  μ_S=(-0.5794, -0.4765, +0.5497)  μ_L=(-0.2924, -0.1843, +0.2163)  μ=(-0.8717, -0.6607, +0.7660)
  (the other shells' lines are left out)

Our DFT code, high-frequency dielectric tensor by linear response in HSE06, polymorph S6, and the hybrid's share of exact exchange
  9.309   -0.362    0.584
 -0.362    2.729   -0.095
  0.584   -0.095    2.803
3 / trace = 3 / 14.841 = 0.202
Our DFT code warned that the k-mesh looks too coarse for this response.

On the structure relaxed in r2SCAN+EpsX+D4, polymorph S6 (90 atoms, P-1, 17.757 Å³ an atom). The gaps are between the points of a coarse k-mesh, and so are upper limits
method and order                E (eV)         gap (eV)  net moment (μB)  moments (μB)
r2SCAN+EpsX+D4, lowest order    -227940.09819  2.32      0.0              O |m| 0.00 to 0.20 Cr +0.00,+0.00,-0.00,+0.00,+0.00,-0.00 Ir |m| 0.44 to 0.49
r2SCAN+EpsX+D4, parallel spins  -227939.28393  1.392     12.0             O |m| 0.00 to 0.23 Cr -0.00,-0.00,-0.00,-0.00,-0.00,-0.00 Ir |m| 0.42 to 0.44
HSE06+D4, lowest order          -227670.72013  1.742     0.0              O |m| 0.00 to 0.20 Cr +0.00,+0.00,-0.00,+0.00,+0.00,-0.00 Ir |m| 0.40 to 0.46

The lowest order's own cell after that relaxation, and its moments over 0.3 μB, polymorph S6
a =   5.4174   8.7484  -0.0710  (Å; length 10.290)
b =   0.3313  -6.2327 -11.2579  (Å; length 12.872)
c = -10.8352   8.6710   0.0653  (Å; length 13.878)
element  fractional position   moment (μB)
Ir       0.8300 0.6006 0.5565  +0.44
Ir       0.1706 0.3998 0.4436  +0.44
Ir       0.6867 0.6031 0.7088  -0.49
Ir       0.3138 0.3973 0.2913  -0.49
Ir       0.4967 0.6005 0.8900  -0.48
Ir       0.8375 0.3998 0.7767  +0.49
Ir       0.3531 0.6032 0.0422  +0.49
Ir       0.9811 0.3970 0.6245  -0.44
Ir       0.1630 0.6006 0.2234  +0.49
Ir       0.5039 0.3999 0.1101  -0.48
Ir       0.0195 0.6034 0.3756  -0.44
Ir       0.6475 0.3972 0.9579  +0.49

### Limits

An order is the lowest only among the collinear ones that were tried, and on the one state of the open shells that they started from. Any temperature is for classical spins with fitted couplings. For an open f shell that isn't half filled, those leave out the shell's large anisotropy, and the temperature is no prediction.

## Charges and bonding of K4CrIr2O8 in polymorph S6

It is one ordered structure, in space group P-1.

Bader's analysis divides space at the surfaces across which the electron density has no gradient, so that each nucleus has a basin. The basins were found in the density of all electrons, rebuilt from the projector-augmented waves, with the weights of Yu and Trinkle in critic2. The smooth valence density was then added up in them, since a grid can't resolve the cusps at the nuclei.

The cell has 30 atoms, and these vectors in Å, which fix the axes x, y and z and all fractional coordinates: a₁ = (5.4381, 0.0196, -0.0130); a₂ = (-0.0115, 8.6049, -0.1880); a₃ = (-0.2619, -2.6662, 11.2527). The density is that of r²SCAN+rVV10 in VASP at 600 eV, on a 6×4×3 mesh of k-points, and is tabulated on a grid of 80×128×180 points. A Hubbard U − J of 2.1 eV on the d shell of Ir is added, as calculated in VASP for this composition, chosen within the range tried to match HSE06's moment, and the structure is kept as it was relaxed, without a U and with the relaxation's own spins. That relaxation ended with no gap. The spins are in the lowest collinear order that was found for a cell of 30 atoms, with opposed sublattices.

```
       N       E                     dE             d eps       ncg     rms          rms(c)
DAV:   1     0.672458916212E+04    0.67246E+04   -0.12478E+05 26184   0.197E+03
DAV:   2     0.977119250123E+03   -0.57475E+04   -0.55955E+04 41768   0.104E+03
DAV:   3    -0.379493702109E+03   -0.13566E+04   -0.12938E+04 48632   0.554E+02
DAV:   4    -0.596521992236E+03   -0.21703E+03   -0.20721E+03 48640   0.221E+02
DAV:   5    -0.628526936218E+03   -0.32005E+02   -0.30371E+02 48632   0.992E+01
DAV:   6    -0.635883982461E+03   -0.73570E+01   -0.69557E+01 48632   0.340E+01    0.147E+02
DAV:   7    -0.439453645242E+03    0.19643E+03   -0.20369E+02 41264   0.880E+01    0.106E+02
DAV:   8    -0.443210326958E+03   -0.37567E+01   -0.22726E+02 46584   0.627E+01    0.919E+01
DAV:   9    -0.443242542312E+03   -0.32215E-01   -0.25846E+01 45112   0.389E+01    0.683E+01
DAV:  10    -0.440311141374E+03    0.29314E+01   -0.21806E+01 43328   0.275E+01    0.360E+01
DAV:  11    -0.439874249467E+03    0.43689E+00   -0.47261E+00 44304   0.229E+01    0.108E+01
DAV:  12    -0.439756192390E+03    0.11806E+00   -0.14507E+00 45184   0.916E+00    0.618E+00
DAV:  13    -0.439735723909E+03    0.20468E-01   -0.65707E-01 45240   0.375E+00    0.534E+00
DAV:  14    -0.439715882897E+03    0.19841E-01   -0.50854E-01 43744   0.434E+00    0.250E+00
DAV:  15    -0.439711092942E+03    0.47900E-02   -0.84492E-02 44136   0.165E+00    0.206E+00
DAV:  16    -0.439698693241E+03    0.12400E-01   -0.12262E-01 41232   0.179E+00    0.125E+00
DAV:  17    -0.439698337947E+03    0.35529E-03   -0.69841E-02 43384   0.111E+00    0.107E+00
DAV:  18    -0.439702215389E+03   -0.38774E-02   -0.42419E-02 41784   0.821E-01    0.749E-01
DAV:  19    -0.439704949301E+03   -0.27339E-02   -0.24047E-02 42856   0.746E-01    0.568E-01
DAV:  20    -0.439707105307E+03   -0.21560E-02   -0.75493E-03 43544   0.457E-01    0.432E-01
DAV:  21    -0.439708383032E+03   -0.12777E-02   -0.29784E-03 44088   0.295E-01    0.317E-01
DAV:  22    -0.439708714809E+03   -0.33178E-03   -0.17258E-03 42800   0.236E-01    0.208E-01
DAV:  23    -0.439708813549E+03   -0.98740E-04   -0.54746E-04 39888   0.142E-01    0.136E-01
DAV:  24    -0.439708964993E+03   -0.15144E-03   -0.27113E-04 37576   0.827E-02    0.772E-02
DAV:  25    -0.439709019759E+03   -0.54766E-04   -0.17305E-04 36912   0.100E-01    0.708E-02
DAV:  26    -0.439709050522E+03   -0.30763E-04   -0.12261E-04 35408   0.875E-02    0.432E-02
DAV:  27    -0.439709079483E+03   -0.28962E-04   -0.47508E-05 28088   0.509E-02    0.394E-02
DAV:  28    -0.439709103241E+03   -0.23757E-04   -0.59715E-05 30520   0.486E-02    0.263E-02
DAV:  29    -0.439709121282E+03   -0.18041E-04   -0.58515E-05 30560   0.403E-02    0.255E-02
DAV:  30    -0.439709130597E+03   -0.93153E-05   -0.15819E-05 19920   0.350E-02    0.170E-02
DAV:  31    -0.439709136783E+03   -0.61853E-05   -0.18807E-05 20200   0.311E-02
   1 F= -.43970914E+03 E0= -.43970913E+03  d E =-.693729E-05  mag=    -0.0002
```

This is critic2's table, with the atoms in order of atomic number. Volumes are in bohr³, each of 0.14818 Å³. The last column has the valence electrons in each basin, and the columns cp, ncp and mult, which label the sites, aren't used. Nor are Pop and Lap, the sums of the whole density and its Laplacian, which the cusps spoil.

```
* Integrated atomic properties
# Integrable properties 1 to 4
# Id   cp   ncp   Name  Z   mult     Volume            Pop             Lap          electrons
  1    1    1      O    8   --   9.51706594E+01  8.96874751E+00 -1.35505589E-01  6.96646354E+00
  2    2    2      O    8   --   9.53858894E+01  9.02728732E+00 -1.18636980E-01  7.02304681E+00
  3    3    3      O    8   --   1.22637594E+02  8.96731060E+00 -1.48986194E-01  6.96368534E+00
  4    4    4      O    8   --   1.22352964E+02  9.02843331E+00 -3.60023180E-01  6.95665278E+00
  5    5    1      O    8   --   9.51699654E+01  8.96871741E+00 -1.35602180E-01  6.96645693E+00
  6    6    2      O    8   --   9.53855631E+01  9.02725835E+00 -1.18631923E-01  7.02303120E+00
  7    7    5      O    8   --   1.29946142E+02  8.98879463E+00  8.56130260E-01  6.96882502E+00
  8    8    3      O    8   --   1.22638293E+02  8.96732438E+00 -1.48960914E-01  6.96369831E+00
  9    9    6      O    8   --   9.83577026E+01  9.06205251E+00  8.79378518E-02  7.02726975E+00
  10   10   7      O    8   --   1.03733347E+02  8.94144525E+00  3.28456243E-01  6.97753079E+00
  11   11   8      O    8   --   1.34940513E+02  9.00374992E+00 -9.19367084E-01  6.97853015E+00
  12   12   4      O    8   --   1.22353228E+02  9.02844401E+00 -3.60006258E-01  6.95666447E+00
  13   13   6      O    8   --   9.83589067E+01  9.06206670E+00  8.79258498E-02  7.02732207E+00
  14   14   7      O    8   --   1.03734575E+02  8.94147109E+00  3.28382669E-01  6.97756922E+00
  15   15   5      O    8   --   1.29945469E+02  8.98879447E+00  8.56170267E-01  6.96881864E+00
  16   16   8      O    8   --   1.34939638E+02  9.00372179E+00 -9.19510123E-01  6.97850851E+00
  17   17   9      K    19  --   1.33940679E+02  1.75192657E+01  2.73438349E-01  8.12709685E+00
  18   18   10     K    19  --   1.42725087E+02  1.78237268E+01 -9.13639666E-01  8.15306152E+00
  19   19   11     K    19  --   1.35383419E+02  1.77648185E+01 -1.58969159E-01  8.14336356E+00
  20   20   11     K    19  --   1.35383266E+02  1.77648252E+01 -1.58902278E-01  8.14332938E+00
  21   21   12     K    19  --   1.32121501E+02  1.75082841E+01  5.34471949E-01  8.12861560E+00
  22   22   9      K    19  --   1.33940787E+02  1.75192683E+01  2.73236722E-01  8.12706916E+00
  23   23   12     K    19  --   1.32121951E+02  1.75082817E+01  5.34427462E-01  8.12862477E+00
  24   24   10     K    19  --   1.42725642E+02  1.78237223E+01 -9.13928068E-01  8.15306621E+00
  25   25   13     Cr   24  --   5.10178682E+01  2.31151758E+01 -2.78576233E-02  1.18945935E+01
  26   26   13     Cr   24  --   5.10182115E+01  2.31152326E+01 -2.79005574E-02  1.18946041E+01
  27   27   14     Ir   77  --   1.43366990E+02  7.11738773E+01 -6.30118760E-01  1.58717260E+01
  28   28   14     Ir   77  --   1.43368134E+02  7.11739198E+01 -6.29896562E-01  1.58717726E+01
  29   29   15     Ir   77  --   1.26345232E+02  7.23229746E+01  1.33284583E+00  1.58195229E+01
  30   30   15     Ir   77  --   1.26344374E+02  7.23229346E+01  1.33301965E+00  1.58194791E+01
------------------------------------------------------------------------------------------------
  Sum                            3.53485359E+03  6.18431926E+02 -3.77342602E-12  2.63999999E+02
```

critic2 took 5.3 s, reading the grids included, with 16 threads (AMD EPYC).

The basins hold 264.000 of the cell's 264 valence electrons, and fill 523.81 of its 523.81 Å³. An atom's charge is the valence count that the calculation gives it, less the electrons N in its basin. Its radius is that of a sphere of the basin's volume.

The moments are sums of VASP's spin density in soft-edged spheres round the atoms, as large as can be without overlapping (radii O 0.74 Å, Ir 0.88 Å). They miss the spin between the spheres, so they can lie below VASP's projected moments.

| Site | Atoms | Fractional position | Valence | N | Charge (e) | Volume (Å³) | Radius (Å) | Moment in a sphere (μB) |
| --- | --- | --- | --- | --- | --- | --- | --- | --- |
| K1 | 2 | 0.782 0.132 0.892 | 9 | 8.127 | +0.873 | 19.85 | 1.68 | 0.00, 0.00 |
| K2 | 2 | 0.220 0.436 0.383 | 9 | 8.153 | +0.847 | 21.15 | 1.72 | 0.00, 0.00 |
| K3 | 2 | 0.239 0.419 0.857 | 9 | 8.143 | +0.857 | 20.06 | 1.69 | 0.00, 0.00 |
| K4 | 2 | 0.758 0.107 0.281 | 9 | 8.129 | +0.871 | 19.58 | 1.67 | 0.00, 0.00 |
| Cr | 2 | 0.337 0.266 0.093 | 14 | 11.895 | +2.105 | 7.56 | 1.22 | 0.00, 0.00 |
| Ir1 | 2 | 0.717 0.793 0.410 | 17 | 15.872 | +1.128 | 21.24 | 1.72 | +0.39, +0.39 |
| Ir2 | 2 | 0.272 0.799 0.408 | 17 | 15.819 | +1.181 | 18.72 | 1.65 | -0.39, -0.39 |
| O1 | 2 | 0.492 0.852 0.294 | 6 | 6.966 | -0.966 | 14.10 | 1.50 | +0.10, +0.10 |
| O2 | 2 | 0.987 0.838 0.313 | 6 | 7.023 | -1.023 | 14.13 | 1.50 | -0.17, -0.17 |
| O3 | 2 | 0.725 0.845 0.042 | 6 | 6.964 | -0.964 | 18.17 | 1.63 | 0.00, 0.00 |
| O4 | 2 | 0.787 0.813 0.807 | 6 | 6.957 | -0.957 | 18.13 | 1.63 | 0.00, 0.00 |
| O5 | 2 | 0.637 0.275 0.115 | 6 | 6.969 | -0.969 | 19.26 | 1.66 | 0.00, 0.00 |
| O6 | 2 | 0.002 0.744 0.500 | 6 | 7.027 | -1.027 | 14.58 | 1.52 | +0.17, +0.17 |
| O7 | 2 | 0.492 0.737 0.524 | 6 | 6.978 | -0.978 | 15.37 | 1.54 | -0.11, -0.11 |
| O8 | 2 | 0.237 0.450 0.105 | 6 | 6.979 | -0.979 | 20.00 | 1.68 | 0.00, 0.00 |

For an error bar the charges were found again in r²SCAN+U with lighter settings: 500 eV, a 2×1×1 mesh, a grid of 64×108×144 points and no rVV10.

```
* Integrated atomic properties
# Integrable properties 1 to 4
# Id   cp   ncp   Name  Z   mult     Volume            Pop             Lap          electrons
  1    1    1      O    8   --   9.51944003E+01  8.90979517E+00 -2.38965734E-01  6.96709792E+00
  2    2    2      O    8   --   9.40457713E+01  8.97535304E+00 -4.02553090E-01  6.99385013E+00
  3    3    3      O    8   --   1.22524941E+02  8.91775463E+00 -1.02371607E+00  6.95901114E+00
  4    4    4      O    8   --   1.22220890E+02  8.89642191E+00  4.59168096E-01  6.95201160E+00
  5    5    1      O    8   --   9.51944003E+01  8.90979517E+00 -2.38965734E-01  6.96709792E+00
  6    6    2      O    8   --   9.40457713E+01  8.97535304E+00 -4.02553090E-01  6.99385013E+00
  7    7    5      O    8   --   1.29756172E+02  8.91651439E+00  2.22298491E-01  6.96381303E+00
  8    8    3      O    8   --   1.22524941E+02  8.91775463E+00 -1.02371607E+00  6.95901114E+00
  9    9    6      O    8   --   9.70083588E+01  9.03987750E+00 -1.39056679E+00  7.00784300E+00
  10   10   7      O    8   --   1.03698330E+02  8.87270171E+00 -4.33151304E-01  6.97913986E+00
  11   11   8      O    8   --   1.34859015E+02  9.00571071E+00  2.85513138E+00  6.97399088E+00
  12   12   4      O    8   --   1.22220890E+02  8.89642191E+00  4.59168096E-01  6.95201160E+00
  13   13   6      O    8   --   9.70083588E+01  9.03987750E+00 -1.39056679E+00  7.00784300E+00
  14   14   7      O    8   --   1.03698330E+02  8.87270171E+00 -4.33151304E-01  6.97913986E+00
  15   15   5      O    8   --   1.29756172E+02  8.91651439E+00  2.22298491E-01  6.96381303E+00
  16   16   8      O    8   --   1.34859015E+02  9.00571071E+00  2.85513138E+00  6.97399088E+00
  17   17   9      K    19  --   1.34006746E+02  1.81580005E+01  2.67313693E-01  8.12693030E+00
  18   18   10     K    19  --   1.43620833E+02  2.53668503E+01 -2.08515968E+00  8.15217218E+00
  19   19   11     K    19  --   1.35567739E+02  1.73023896E+01 -2.45672036E-01  8.14277343E+00
  20   20   11     K    19  --   1.35567739E+02  1.73023896E+01 -2.45672036E-01  8.14277343E+00
  21   21   12     K    19  --   1.32173412E+02  1.69852603E+01 -8.05754598E-01  8.12752105E+00
  22   22   9      K    19  --   1.34006746E+02  1.81580005E+01  2.67313693E-01  8.12693030E+00
  23   23   12     K    19  --   1.32173412E+02  1.69852603E+01 -8.05754598E-01  8.12752105E+00
  24   24   10     K    19  --   1.43620833E+02  2.53668503E+01 -2.08515968E+00  8.15217218E+00
  25   25   13     Cr   24  --   5.15192175E+01  2.05230656E+01  5.82749654E-01  1.19162764E+01
  26   26   13     Cr   24  --   5.15192175E+01  2.05230656E+01  5.82749654E-01  1.19162764E+01
  27   27   14     Ir   77  --   1.44632085E+02  7.63067370E+01 -5.91446364E-01  1.59152231E+01
  28   28   14     Ir   77  --   1.44632085E+02  7.63067370E+01 -5.91446364E-01  1.59152231E+01
  29   29   15     Ir   77  --   1.26598884E+02  6.89350927E+01  2.83032435E+00  1.58223455E+01
  30   30   15     Ir   77  --   1.26598884E+02  6.89350927E+01  2.83032435E+00  1.58223455E+01
------------------------------------------------------------------------------------------------
  Sum                            3.53485359E+03  6.30223050E+02  1.74482651E-12  2.63999999E+02
```

critic2 took 3.6 s, reading the grids included, with 16 threads (AMD EPYC).

Then they were found with those settings in the hybrid HSE06, with no U.

```
       N       E                     dE             d eps       ncg     rms          rms(c)
DAV:   1    -0.249462393287E+03   -0.24946E+03   -0.40342E+00  1768   0.155E+01    0.218E+01
DAV:   2    -0.249361139897E+03    0.10125E+00   -0.60157E-01  2280   0.850E+00    0.108E+01
DAV:   3    -0.249387039550E+03   -0.25900E-01   -0.10048E-01  2208   0.191E+00    0.965E+00
DAV:   4    -0.249373967685E+03    0.13072E-01   -0.43890E-02  1912   0.212E+00    0.693E+00
DAV:   5    -0.249377076773E+03   -0.31091E-02   -0.17348E-02  1800   0.720E-01    0.557E+00
DAV:   6    -0.249376738318E+03    0.33846E-03   -0.71400E-03  1680   0.804E-01    0.399E+00
DAV:   7    -0.249376921014E+03   -0.18270E-03   -0.20614E-03   944   0.343E-01    0.306E+00
DAV:   8    -0.249376905181E+03    0.15833E-04   -0.17280E-03   904   0.338E-01    0.230E+00
DAV:   9    -0.249376888054E+03    0.17126E-04   -0.92144E-04   744   0.330E-01    0.173E+00
DAV:  10    -0.249376882662E+03    0.53923E-05   -0.85016E-04   752   0.272E-01    0.130E+00
DAV:  11    -0.249376881284E+03    0.13783E-05   -0.53165E-04   704   0.301E-01    0.981E-01
DAV:  12    -0.249376892502E+03   -0.11219E-04   -0.48160E-04   704   0.259E-01    0.741E-01
DAV:  13    -0.249376913649E+03   -0.21147E-04   -0.41376E-04   704   0.270E-01    0.561E-01
DAV:  14    -0.249376939868E+03   -0.26219E-04   -0.36630E-04   704   0.236E-01
   1 F= -.24937694E+03 E0= -.24937694E+03  d E =-.107785E-14  mag=    -0.0000
```

```
* Integrated atomic properties
# Integrable properties 1 to 4
# Id   cp   ncp   Name  Z   mult     Volume            Pop             Lap          electrons
  1    1    1      O    8   --   9.53651721E+01  8.92972146E+00 -2.06931949E-01  6.98656662E+00
  2    2    2      O    8   --   9.38405055E+01  8.97798656E+00 -3.93820680E-01  6.99697167E+00
  3    3    3      O    8   --   1.22501568E+02  8.92890152E+00 -1.03016644E+00  6.96958719E+00
  4    4    4      O    8   --   1.22159411E+02  8.90695406E+00  4.34824104E-01  6.96213024E+00
  5    5    1      O    8   --   9.53651735E+01  8.92972099E+00 -2.06934880E-01  6.98656722E+00
  6    6    2      O    8   --   9.38404654E+01  8.97798504E+00 -3.93820800E-01  6.99697028E+00
  7    7    5      O    8   --   1.29696402E+02  8.92807365E+00  1.85610098E-01  6.97470260E+00
  8    8    3      O    8   --   1.22501594E+02  8.92890189E+00 -1.03016220E+00  6.96958721E+00
  9    9    6      O    8   --   9.67578750E+01  9.04296088E+00 -1.31677272E+00  7.01159968E+00
  10   10   7      O    8   --   1.03904425E+02  8.89167595E+00 -4.58214473E-01  6.99788319E+00
  11   11   8      O    8   --   1.34797322E+02  9.01567362E+00  2.81175913E+00  6.98351669E+00
  12   12   4      O    8   --   1.22159395E+02  8.90695386E+00  4.34833668E-01  6.96213009E+00
  13   13   6      O    8   --   9.67578900E+01  9.04296182E+00 -1.31677485E+00  7.01160053E+00
  14   14   7      O    8   --   1.03904464E+02  8.89167544E+00 -4.58202173E-01  6.99788279E+00
  15   15   5      O    8   --   1.29696394E+02  8.92807397E+00  1.85609150E-01  6.97470291E+00
  16   16   8      O    8   --   1.34797295E+02  9.01567359E+00  2.81175942E+00  6.98351671E+00
  17   17   9      K    19  --   1.34064829E+02  1.81546836E+01  3.50990119E-01  8.12363072E+00
  18   18   10     K    19  --   1.43910654E+02  2.53649021E+01 -1.90845725E+00  8.15029588E+00
  19   19   11     K    19  --   1.35597406E+02  1.72995030E+01 -2.39864364E-01  8.14011658E+00
  20   20   11     K    19  --   1.35597473E+02  1.72994991E+01 -2.39867384E-01  8.14011655E+00
  21   21   12     K    19  --   1.32240363E+02  1.69819317E+01 -8.20385382E-01  8.12469435E+00
  22   22   9      K    19  --   1.34064876E+02  1.81546871E+01  3.50989566E-01  8.12363061E+00
  23   23   12     K    19  --   1.32240340E+02  1.69819364E+01 -8.20388216E-01  8.12469395E+00
  24   24   10     K    19  --   1.43910628E+02  2.53649135E+01 -1.90848159E+00  8.15029588E+00
  25   25   13     Cr   24  --   5.15523873E+01  2.04830471E+01  5.74294651E-01  1.18755840E+01
  26   26   13     Cr   24  --   5.15523882E+01  2.04830461E+01  5.74296286E-01  1.18755839E+01
  27   27   14     Ir   77  --   1.44249894E+02  7.62822267E+01 -7.21191803E-01  1.58915110E+01
  28   28   14     Ir   77  --   1.44250020E+02  7.62822232E+01 -7.21146503E-01  1.58915100E+01
  29   29   15     Ir   77  --   1.26788423E+02  6.89236883E+01  2.73828950E+00  1.58112093E+01
  30   30   15     Ir   77  --   1.26788559E+02  6.89236893E+01  2.73832797E+00  1.58112104E+01
------------------------------------------------------------------------------------------------
  Sum                            3.53485359E+03  6.30223872E+02  2.22133423E-12  2.63999999E+02
```

The error bar is the root of the sum of the squares of the two changes in each element's mean. It covers the settings and the choice between these two functionals, and not the choice of how to divide space.

| Element | First run (e) | Lighter settings (e) | HSE06 (e) | ± |
| --- | --- | --- | --- | --- |
| K | +0.862 | +0.863 | +0.865 | 0.003 |
| Cr | +2.105 | +2.084 | +2.124 | 0.046 |
| Ir | +1.154 | +1.131 | +1.149 | 0.029 |
| O | -0.983 | -0.975 | -0.985 | 0.014 |

Hirshfeld's rule divides space otherwise. It shares the density at each point among the atoms in proportion to their free, neutral densities, and usually gives smaller charges. Here it was applied to the smooth valence density of the first run.

```
* Integrated atomic properties
# Integrable properties 1 to 4
# Id   cp   ncp   Name  Z   mult     Volume            Pop             Lap          electrons
  1    1    1      O    8   --   6.26612543E+01  8.26009281E+00 -1.90681266E+00  6.25171687E+00
  2    2    2      O    8   --   6.14454782E+01  8.28092361E+00 -2.01615425E+00  6.27092482E+00
  3    3    3      O    8   --   7.44303249E+01  8.33495954E+00 -1.62837091E+00  6.33466515E+00
  4    4    4      O    8   --   7.46953991E+01  8.41260550E+00 -1.58753928E+00  6.34409269E+00
  5    5    1      O    8   --   6.26612543E+01  8.26007850E+00 -1.90678031E+00  6.25171358E+00
  6    6    2      O    8   --   6.14454782E+01  8.28089655E+00 -2.01615247E+00  6.27089811E+00
  7    7    5      O    8   --   7.50244767E+01  8.36626517E+00 -1.58002908E+00  6.34952169E+00
  8    8    3      O    8   --   7.44303249E+01  8.33496381E+00 -1.62838489E+00  6.33466423E+00
  9    9    6      O    8   --   6.20248170E+01  8.31578131E+00 -2.00928477E+00  6.27516649E+00
  10   10   7      O    8   --   6.45264883E+01  8.22928699E+00 -1.90131276E+00  6.25936190E+00
  11   11   8      O    8   --   7.78159292E+01  8.36274937E+00 -1.63626578E+00  6.34081146E+00
  12   12   4      O    8   --   7.46953991E+01  8.41260533E+00 -1.58754888E+00  6.34409594E+00
  13   13   6      O    8   --   6.20248170E+01  8.31579389E+00 -2.00926829E+00  6.27520198E+00
  14   14   7      O    8   --   6.45264883E+01  8.22929235E+00 -1.90134347E+00  6.25936716E+00
  15   15   5      O    8   --   7.50244767E+01  8.36627593E+00 -1.58002291E+00  6.34952153E+00
  16   16   8      O    8   --   7.78159292E+01  8.36273665E+00 -1.63624638E+00  6.34080091E+00
  17   17   9      K    19  --   1.89281143E+02  1.80648291E+01  1.84368647E+00  8.67090110E+00
  18   18   10     K    19  --   2.01081933E+02  1.83454932E+01  1.64845313E+00  8.66983064E+00
  19   19   11     K    19  --   1.93973709E+02  1.82980380E+01  1.71485972E+00  8.67374420E+00
  20   20   11     K    19  --   1.93973709E+02  1.82980502E+01  1.71486902E+00  8.67371184E+00
  21   21   12     K    19  --   1.89800892E+02  1.80760735E+01  1.92393555E+00  8.69198472E+00
  22   22   9      K    19  --   1.89281143E+02  1.80648326E+01  1.84368685E+00  8.67086959E+00
  23   23   12     K    19  --   1.89800892E+02  1.80760630E+01  1.92392220E+00  8.69198798E+00
  24   24   10     K    19  --   2.01081933E+02  1.83454823E+01  1.64844937E+00  8.66982995E+00
  25   25   13     Cr   24  --   1.34698649E+02  2.45379279E+01  2.77251456E+00  1.33046480E+01
  26   26   13     Cr   24  --   1.34698649E+02  2.45379632E+01  2.77249608E+00  1.33046390E+01
  27   27   14     Ir   77  --   1.53980905E+02  7.20686744E+01  2.14395818E+00  1.67850136E+01
  28   28   14     Ir   77  --   1.53980905E+02  7.20686879E+01  2.14389070E+00  1.67850341E+01
  29   29   15     Ir   77  --   1.51985397E+02  7.32622595E+01  2.21837291E+00  1.67776451E+01
  30   30   15     Ir   77  --   1.51985397E+02  7.32622445E+01  2.21842235E+00  1.67776344E+01
------------------------------------------------------------------------------------------------
  Sum                            3.53485359E+03  6.18431926E+02  6.93640700E-11  2.63999999E+02
```

critic2 took 21.2 s, reading the grids included, with 16 threads (AMD EPYC).

| Element | Valence | Mean N | Hirshfeld charge (e) | Bader charge (e) |
| --- | --- | --- | --- | --- |
| K | 9 | 8.677 | +0.323 | +0.862 |
| Cr | 14 | 13.305 | +0.695 | +2.105 |
| Ir | 17 | 16.781 | +0.219 | +1.154 |
| O | 6 | 6.303 | -0.303 | -0.983 |

The nominal charges are oxidation states that were assumed with the composition, and not calculated, so they need not be this structure's. Against them the mean Bader charges are K +0.86 for +1 (86%), Cr +2.11 for +4 (53%), Ir +1.15 for +4 (29%) and O -0.98 for -2 (49%).

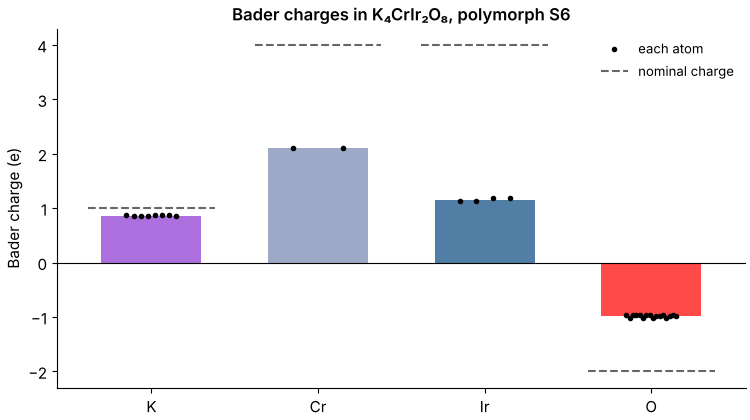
The Bader charge of each atom (dots) and each element's mean (bars), with the assumed nominal charges (dashed).

Neighbours are pairs with no third atom in the sphere that they span, and within 1.2 times either atom's nearest distance, with each distance scaled by the two covalent radii. A contact with under a fifth of the density of the densest one between the same elements is left out, as is one whose line dips twice. Along each pair's straight line the density of all electrons was interpolated, and its least value found. That lies close to the bond critical point of an unbent bond. It is low where closed shells touch, and higher where electrons are shared. Its place divides the distance into two radii.

| Pair | Distance (Å) | In the cell | Least density (e/Å³) | First radius (Å) | Second radius (Å) |
| --- | --- | --- | --- | --- | --- |
| Cr–O4 | 1.641 | 2 | 1.630 | 0.84 | 0.80 |
| Cr–O5 | 1.644 | 2 | 1.619 | 0.84 | 0.81 |
| Cr–O3 | 1.645 | 2 | 1.614 | 0.84 | 0.81 |
| Cr–O8 | 1.648 | 2 | 1.598 | 0.84 | 0.81 |
| Ir2–O1 | 1.943 | 2 | 1.004 | 1.03 | 0.91 |
| Ir2–O7 | 1.944 | 2 | 1.025 | 1.03 | 0.91 |
| Ir2–O2 | 1.949 | 2 | 1.022 | 1.03 | 0.92 |
| Ir1–O6 | 1.953 | 2 | 1.009 | 1.04 | 0.92 |
| Ir1–O1 | 1.953 | 2 | 1.002 | 1.04 | 0.92 |
| Ir1–O7 | 1.960 | 2 | 0.961 | 1.04 | 0.92 |
| Ir2–O6 | 1.963 | 2 | 0.962 | 1.02 | 0.94 |
| Ir1–O2 | 1.970 | 2 | 0.950 | 1.02 | 0.95 |
| Ir1–Ir2 | 2.417 | 2 | 0.745 | 1.21 | 1.21 |
| K2–Ir2 | 3.080 | 2 | 0.129 | 1.39 | 1.69 |
| K3–Ir1 | 3.189 | 2 | 0.101 | 1.44 | 1.75 |
| K2–O7 | 2.561 | 2 | 0.157 | 1.31 | 1.25 |
| K1–O1 | 2.612 | 2 | 0.138 | 1.33 | 1.28 |
| K2–O6 | 2.615 | 2 | 0.144 | 1.33 | 1.28 |
| K2–O4 | 2.647 | 2 | 0.136 | 1.35 | 1.30 |
| K3–O5 | 2.656 | 2 | 0.131 | 1.35 | 1.30 |
| K4–O1 | 2.665 | 2 | 0.129 | 1.36 | 1.31 |
| K1–O4 | 2.675 | 2 | 0.126 | 1.36 | 1.31 |
| K1–O5 | 2.705 | 2 | 0.119 | 1.38 | 1.33 |
| K4–O7 | 2.717 | 2 | 0.114 | 1.39 | 1.33 |
| K4–O2 | 2.728 | 2 | 0.112 | 1.39 | 1.34 |
| K4–O5 | 2.746 | 2 | 0.105 | 1.40 | 1.35 |
| K1–O3 | 2.766 | 2 | 0.102 | 1.41 | 1.36 |
| K1–O2 | 2.782 | 2 | 0.098 | 1.42 | 1.36 |
| K3–O8 | 2.805 | 2 | 0.098 | 1.43 | 1.37 |
| K3–O3 | 2.808 | 2 | 0.097 | 1.43 | 1.38 |
| K4–O6 | 2.819 | 2 | 0.091 | 1.44 | 1.38 |
| K3–O8 | 2.821 | 2 | 0.088 | 1.44 | 1.38 |
| K3–O2 | 2.830 | 2 | 0.095 | 1.44 | 1.39 |
| K2–O6 | 2.926 | 2 | 0.083 | 1.46 | 1.46 |
| K3–O1 | 2.948 | 2 | 0.076 | 1.47 | 1.47 |
| K1–K4 | 3.555 | 2 | 0.020 | 1.78 | 1.78 |
| K1–K3 | 3.612 | 2 | 0.019 | 1.81 | 1.81 |
| K2–K2 | 3.625 | 1 | 0.020 | 1.81 | 1.81 |
| K2–K4 | 3.729 | 2 | 0.018 | 1.86 | 1.86 |
| K1–K3 | 3.921 | 2 | 0.016 | 1.96 | 1.96 |
| K2–K3 | 4.108 | 2 | 0.008 | 2.05 | 2.05 |

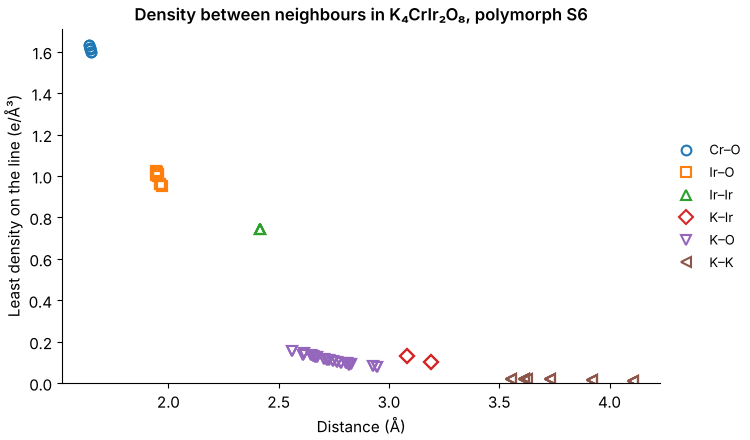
The least electron density on the straight line between each pair of neighbours, against their distance.

This is the density in e/Å³ along the densest contact of each pair of elements, against the share of the way from the first atom to the second.

| Share | Cr–O, 1.64 Å | Ir–O, 1.94 Å | Ir–Ir, 2.42 Å | K–Ir, 3.08 Å | K–O, 2.56 Å | K–K, 3.56 Å |
| --- | --- | --- | --- | --- | --- | --- |
| 0.15 | 25.4 | 97.7 | 37.1 | 4.16 | 5.31 | 3.52 |
| 0.20 | 15.7 | 27.7 | 13.2 | 2.67 | 3.7 | 1.81 |
| 0.25 | 11.3 | 12.6 | 6.41 | 1.37 | 2.42 | 0.763 |
| 0.30 | 7.17 | 6.77 | 3.17 | 0.641 | 1.37 | 0.3 |
| 0.35 | 4.32 | 3.68 | 1.7 | 0.302 | 0.723 | 0.117 |
| 0.40 | 2.71 | 2.09 | 1.07 | 0.166 | 0.38 | 0.0496 |
| 0.45 | 1.92 | 1.34 | 0.816 | 0.129 | 0.216 | 0.026 |
| 0.50 | 1.64 | 1.06 | 0.745 | 0.151 | 0.159 | 0.0204 |
| 0.55 | 1.7 | 1.04 | 0.814 | 0.222 | 0.174 | 0.0262 |
| 0.60 | 2.01 | 1.22 | 1.06 | 0.364 | 0.259 | 0.0504 |
| 0.65 | 2.56 | 1.6 | 1.69 | 0.649 | 0.441 | 0.119 |
| 0.70 | 3.39 | 2.24 | 3.17 | 1.25 | 0.806 | 0.303 |
| 0.75 | 4.5 | 3.21 | 6.4 | 2.69 | 1.51 | 0.768 |
| 0.80 | 5.84 | 4.55 | 13.2 | 6.22 | 2.78 | 1.82 |
| 0.85 | 8.02 | 6.26 | 37.2 | 15.1 | 4.83 | 3.52 |

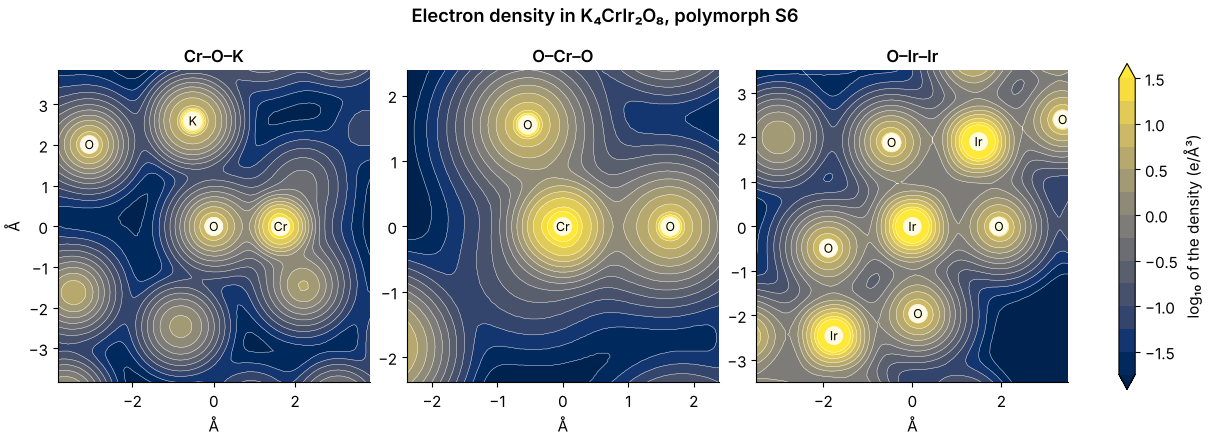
The density of all electrons in planes through Cr–O–K, O–Cr–O and O–Ir–Ir, with contours a quarter of a decade apart. Atoms within 0.35 Å of a plane are labelled.

The electron localisation function, ELF, is near 1 where electrons pair, 0.5 in a uniform gas, and near 0 between closed shells. It was found from the smooth valence orbitals, as the mean of the two spins', on a grid of 36×54×70 points, so it is only qualitative near a nucleus, and means nothing inside the cores. These are its values along the same lines.

| Share | Cr–O | Ir–O | Ir–Ir | K–Ir | K–O | K–K |
| --- | --- | --- | --- | --- | --- | --- |
| 0.25 | 0.68 | 0.78 | 0.70 | 0.85 | 0.87 | 0.83 |
| 0.30 | 0.65 | 0.69 | 0.56 | 0.72 | 0.85 | 0.68 |
| 0.35 | 0.55 | 0.53 | 0.42 | 0.38 | 0.76 | 0.32 |
| 0.40 | 0.41 | 0.34 | 0.36 | 0.09 | 0.45 | 0.06 |
| 0.45 | 0.30 | 0.23 | 0.38 | 0.06 | 0.12 | 0.01 |
| 0.50 | 0.32 | 0.24 | 0.39 | 0.15 | 0.04 | 0.00 |
| 0.55 | 0.47 | 0.36 | 0.37 | 0.34 | 0.08 | 0.01 |
| 0.60 | 0.65 | 0.58 | 0.36 | 0.46 | 0.31 | 0.07 |
| 0.65 | 0.76 | 0.74 | 0.42 | 0.50 | 0.63 | 0.35 |
| 0.70 | 0.78 | 0.80 | 0.55 | 0.53 | 0.79 | 0.69 |
| 0.75 | 0.72 | 0.77 | 0.70 | 0.58 | 0.84 | 0.83 |

| Pair | Mean ELF where the density is least |
| --- | --- |
| Cr–O | 0.35 |
| Ir–O | 0.29 |
| Ir–Ir | 0.39 |
| K–Ir | 0.05 |
| K–O | 0.03 |
| K–K | 0.00 |

Its maxima above 0.6 that lie over 0.45 Å from every nucleus mark bonding pairs, lone pairs, or the closed outer shell of an anion or a cation. One this close to a heavy atom can lie inside its core. In a void with almost no density the function is unreliable. Those over 0.5 Å beyond the nearest atom's covalent radius aren't listed. This is the highest beside each site.

| Nearest site | ELF | Fractional position | Distance (Å) | Next nearest | Its distance (Å) |
| --- | --- | --- | --- | --- | --- |
| O1 | 0.89 | 0.500 0.815 0.243 | 0.60 | K1 | 2.28 |
| O7 | 0.89 | 0.500 0.222 0.429 | 0.57 | Ir1 | 2.26 |
| K4 | 0.88 | 0.750 0.074 0.329 | 0.68 | O1 | 2.32 |
| K2 | 0.88 | 0.222 0.463 0.443 | 0.68 | O6 | 2.40 |
| O2 | 0.88 | 0.028 0.111 0.714 | 0.61 | K4 | 2.22 |
| K1 | 0.88 | 0.833 0.093 0.843 | 0.65 | O2 | 2.28 |
| K3 | 0.88 | 0.778 0.537 0.186 | 0.70 | O5 | 2.32 |
| O6 | 0.88 | 0.000 0.241 0.443 | 0.64 | K4 | 2.32 |
| O8 | 0.86 | 0.139 0.481 0.114 | 0.60 | Cr | 2.10 |
| O3 | 0.86 | 0.806 0.889 0.071 | 0.61 | Cr | 2.16 |
| O4 | 0.86 | 0.167 0.130 0.200 | 0.58 | Cr | 2.14 |
| O5 | 0.86 | 0.278 0.759 0.871 | 0.59 | Cr | 2.15 |
| Cr | 0.78 | 0.750 0.741 0.914 | 0.48 | O4 | 1.54 |

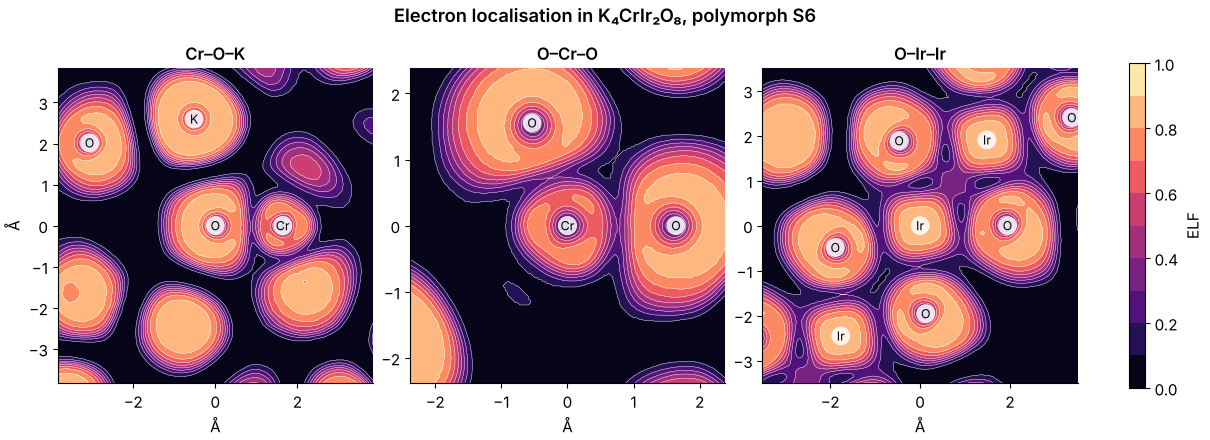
The electron localisation function of the valence electrons in planes through Cr–O–K, O–Cr–O and O–Ir–Ir. Atoms within 0.35 Å of a plane are labelled, and values inside their cores mean nothing. Any specks or ragged edges where the density is low are numerical noise.

VASP averages an electron's electrostatic energy in the smooth density over a small sphere round each nucleus. Between atoms of one element, a lower energy tends to bind the core electrons more tightly. It isn't a core level, which also feels exchange and correlation, and the true shape of the atom's own shells inside its sphere. So calculated core levels can split by more or less. These are VASP's values in eV, with the atoms in order of atomic number.

```
 average (electrostatic) potential at core
       1-121.1140       2-120.7706       3-121.3336       4-121.2944       5-121.1138
       6-120.7709       7-121.3098       8-121.3338       9-120.8528      10-121.1367
      11-121.3260      12-121.2944      13-120.8520      14-121.1367      15-121.3098
      16-121.3259      17 -82.4557      18 -82.5151      19 -82.5501      20 -82.5505
      21 -82.0847      22 -82.4562      23 -82.0847      24 -82.5151      25-103.1063
      26-103.1064      27 -99.0598      28 -99.0597      29 -99.0697      30 -99.0696
```

| Site | Energy at the core (eV) | Below the element's mean (eV) | Madelung potential of the Bader charges (V) | Of the nominal charges (V) |
| --- | --- | --- | --- | --- |
| K1 | -82.456 | +0.05 | -8.37 | -19.42 |
| K2 | -82.515 | +0.11 | -7.01 | -5.05 |
| K3 | -82.550 | +0.15 | -6.90 | -14.34 |
| K4 | -82.085 | -0.32 | -9.17 | -12.41 |
| Cr | -103.106 | 0.00 | -24.15 | -57.51 |
| Ir1 | -99.060 | 0.00 | -13.29 | -24.94 |
| Ir2 | -99.070 | 0.00 | -13.86 | -25.24 |
| O1 | -121.114 | -0.03 | +9.80 | +30.93 |
| O2 | -120.771 | -0.37 | +9.51 | +30.82 |
| O3 | -121.334 | +0.19 | +12.02 | +13.01 |
| O4 | -121.294 | +0.15 | +11.92 | +16.67 |
| O5 | -121.310 | +0.17 | +12.66 | +15.00 |
| O6 | -120.852 | -0.29 | +9.88 | +34.85 |
| O7 | -121.137 | -0.01 | +10.24 | +35.65 |
| O8 | -121.326 | +0.18 | +12.91 | +16.47 |

The Madelung potentials are Ewald sums over point charges at the other nuclei. A higher one binds electrons more tightly, but it leaves out the atom's own charge and the shapes of its neighbours, so it need not follow small shifts. Their energy, E = ½ Σ qV, is -6.55 eV per atom with the Bader charges and -28.96 with the nominal ones.

## Thermal expansion and heat capacity of polymorph S6

The phonons here are calculated in the learned interatomic potential that was used for the structure search.

A harmonic crystal doesn't expand. A real one does because its frequencies change with strain, so that straining it can lower the phonons' free energy at the cost of some elastic energy. Two routes are taken. The first expands to first order about the static structure, which gives every direction. The second finds the least of the free energy over several volumes, which also gives the bulk modulus against temperature, but it keeps the static shape of the cell at each volume. Neither includes the change of frequency that the phonons' own amplitudes bring.

### Polymorph S6

The structure (P-1, 30 atoms) was taken from DFT and relaxed again in the learned potential, since phonons need a structure at rest in the forces that are used. Its volume went from 17.460 to 17.937 Å³ per atom, a change of 2.7%, and the furthest that an atom moved within the cell was 0.206 Å. The conventional cell is then a = 5.424, b = 8.783 and c = 11.562 Å, with α = 77.8°, β = 88.9° and γ = 90.3°.

The force constants come from moving each of the 30 atoms of the primitive cell by ±0.02 Å along three axes, in a supercell of 2460 atoms whose shortest repeat is 36.8 Å. On a mesh of 12×8×6 wave vectors, which avoids Γ, the frequencies reach 27.79 THz and average 9.30 THz. The lowest is 0.13 THz, so none is imaginary.

The mesh's modes are spread as follows, per atom of the crystal. Each mode is divided among the elements by their shares of its kinetic energy.

| Frequency (THz) | All | O | K | Cr | Ir |
| --- | --- | --- | --- | --- | --- |
| 0.00 to 0.93 | 0.0476 | 0.0085 | 0.0087 | 0.0027 | 0.0276 |
| 0.93 to 1.85 | 0.1883 | 0.0508 | 0.0466 | 0.0217 | 0.0692 |
| 1.85 to 2.78 | 0.3017 | 0.0902 | 0.1328 | 0.0314 | 0.0473 |
| 2.78 to 3.71 | 0.3397 | 0.1008 | 0.1804 | 0.0149 | 0.0436 |
| 3.71 to 4.63 | 0.3131 | 0.0590 | 0.1989 | 0.0069 | 0.0484 |
| 4.63 to 5.56 | 0.3190 | 0.0817 | 0.1801 | 0.0098 | 0.0474 |
| 5.56 to 6.49 | 0.1128 | 0.0508 | 0.0480 | 0.0051 | 0.0090 |
| 6.49 to 7.41 | 0.0639 | 0.0394 | 0.0012 | 0.0000 | 0.0233 |
| 7.41 to 8.34 | 0.1028 | 0.0662 | 0.0008 | 0.0000 | 0.0358 |
| 8.34 to 9.27 | 0.0333 | 0.0206 | 0.0002 | 0.0000 | 0.0126 |
| 9.27 to 10.19 | 0.0444 | 0.0388 | 0.0003 | 0.0000 | 0.0054 |
| 10.19 to 11.12 | 0.1333 | 0.1310 | 0.0007 | 0.0016 | 0.0000 |
| 11.12 to 12.04 | 0.1108 | 0.0885 | 0.0003 | 0.0219 | 0.0000 |
| 12.04 to 12.97 | 0.0892 | 0.0728 | 0.0003 | 0.0162 | 0.0000 |
| 12.97 to 13.90 | 0.0514 | 0.0497 | 0.0001 | 0.0000 | 0.0015 |
| 13.90 to 14.82 | 0.1194 | 0.1134 | 0.0004 | 0.0000 | 0.0056 |
| 14.82 to 15.75 | 0.0292 | 0.0274 | 0.0000 | 0.0000 | 0.0017 |
| 15.75 to 16.68 | 0.0222 | 0.0199 | 0.0000 | 0.0000 | 0.0023 |
| 16.68 to 17.60 | 0.0444 | 0.0418 | 0.0001 | 0.0000 | 0.0026 |
| 17.60 to 18.53 | 0.0778 | 0.0736 | 0.0000 | 0.0000 | 0.0041 |
| 18.53 to 19.46 | 0.0556 | 0.0517 | 0.0000 | 0.0000 | 0.0038 |
| 19.46 to 20.38 | 0.0056 | 0.0050 | 0.0000 | 0.0000 | 0.0005 |
| 20.38 to 21.31 | 0.0906 | 0.0862 | 0.0000 | 0.0001 | 0.0042 |
| 21.31 to 22.24 | 0.0353 | 0.0313 | 0.0000 | 0.0001 | 0.0039 |
| 22.24 to 23.16 | 0.0019 | 0.0016 | 0.0000 | 0.0000 | 0.0002 |
| 25.02 to 25.94 | 0.0667 | 0.0662 | 0.0000 | 0.0005 | 0.0000 |
| 25.94 to 26.87 | 0.0468 | 0.0312 | 0.0000 | 0.0156 | 0.0000 |
| 26.87 to 27.80 | 0.1532 | 0.1019 | 0.0001 | 0.0512 | 0.0000 |

#### Heat capacity and entropy

With x = hν/kT, a mode adds k·x²eˣ/(eˣ − 1)² to the heat capacity, k[x/(eˣ − 1) − ln(1 − e⁻ˣ)] to the entropy, and hν/2 + kT ln(1 − e⁻ˣ) to the free energy. These are averaged over the mesh, and given per atom. The mean square frequency is 146.60 THz², which corresponds to a Debye temperature of (h/k)·√(5⟨ν²⟩/3) = 750 K.

| T (K) | Free energy (meV) | Energy (meV) | Entropy (k) | Cv (k) | Cv (J/(g K)) |
| --- | --- | --- | --- | --- | --- |
| 0 | 57.72 | 57.72 | 0.0000 | 0.0000 | 0.0000 |
| 30 | 57.58 | 58.03 | 0.1722 | 0.3503 | 0.0606 |
| 40 | 57.38 | 58.42 | 0.3007 | 0.5522 | 0.0955 |
| 50 | 57.06 | 58.97 | 0.4447 | 0.7426 | 0.1285 |
| 75 | 55.69 | 61.01 | 0.8224 | 1.1237 | 0.1944 |
| 100 | 53.53 | 63.74 | 1.1852 | 1.3982 | 0.2419 |
| 125 | 50.61 | 66.99 | 1.5208 | 1.6105 | 0.2787 |
| 150 | 46.99 | 70.65 | 1.8303 | 1.7838 | 0.3086 |
| 200 | 37.89 | 78.95 | 2.3824 | 2.0536 | 0.3553 |
| 250 | 26.57 | 88.25 | 2.8632 | 2.2527 | 0.3898 |
| 300 | 13.30 | 98.29 | 3.2877 | 2.4022 | 0.4156 |
| 350 | −1.70 | 108.90 | 3.6669 | 2.5153 | 0.4352 |
| 400 | −18.25 | 119.93 | 4.0087 | 2.6017 | 0.4502 |
| 450 | −36.20 | 131.29 | 4.3191 | 2.6685 | 0.4617 |
| 500 | −55.43 | 142.90 | 4.6031 | 2.7207 | 0.4707 |
| 600 | −97.32 | 166.69 | 5.1063 | 2.7953 | 0.4837 |
| 700 | −143.24 | 191.01 | 5.5411 | 2.8444 | 0.4921 |
| 800 | −192.67 | 215.67 | 5.9232 | 2.8781 | 0.4980 |
| 900 | −245.21 | 240.58 | 6.2637 | 2.9021 | 0.5021 |
| 1000 | −300.53 | 265.67 | 6.5704 | 2.9198 | 0.5052 |

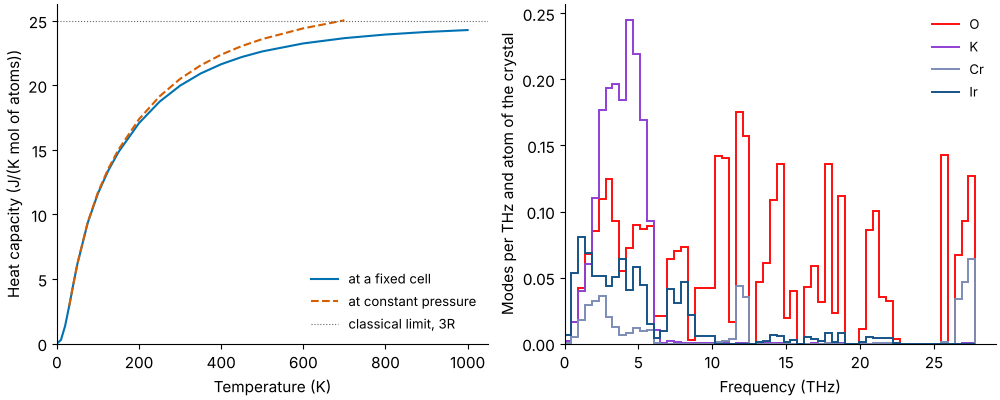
The lattice's heat capacity in S6 (left), and the density of the phonons from which it comes, divided among the elements by their shares of each mode's kinetic energy (right). The curve at constant pressure ends before the strain from warming passes 1.7% in the mean or 3% in one direction.

#### Stiffness

The cell was strained by ±0.6% in each of the six Voigt directions, with shears as engineering strains, and its atoms were relaxed each time. x, y and z are the Cartesian axes in which the conventional cell's unit vectors are a = (−1.000, 0.000, 0.000), b = (0.005, −1.000, −0.001), c = (−0.020, −0.213, 0.977). Stresses are in GPa, and positive in tension.

| Strain | xx | yy | zz | yz | xz | xy | Energy (meV/atom) | Largest shift (Å) |
| --- | --- | --- | --- | --- | --- | --- | --- | --- |
| +xx | 0.996 | 0.101 | 0.109 | 0.006 | −0.008 | 0.002 | 0.337 | 0.022 |
| −xx | −1.037 | −0.105 | −0.114 | −0.005 | 0.008 | −0.002 | 0.347 | 0.022 |
| +yy | 0.100 | 0.211 | 0.133 | −0.041 | 0.005 | 0.014 | 0.071 | 0.015 |
| −yy | −0.106 | −0.218 | −0.139 | 0.043 | −0.005 | −0.015 | 0.073 | 0.016 |
| +zz | 0.108 | 0.133 | 0.256 | −0.044 | −0.019 | −0.011 | 0.087 | 0.015 |
| −zz | −0.115 | −0.139 | −0.265 | 0.047 | 0.020 | 0.012 | 0.089 | 0.015 |
| +yz | 0.005 | −0.042 | −0.045 | 0.043 | −0.009 | 0.004 | 0.015 | 0.017 |
| −yz | −0.006 | 0.042 | 0.046 | −0.041 | 0.009 | −0.004 | 0.014 | 0.018 |
| +xz | −0.008 | 0.004 | −0.021 | −0.009 | 0.070 | −0.014 | 0.024 | 0.012 |
| −xz | 0.008 | −0.006 | 0.018 | 0.010 | −0.069 | 0.012 | 0.023 | 0.013 |
| +xy | 0.003 | 0.014 | −0.011 | 0.004 | −0.012 | 0.057 | 0.020 | 0.013 |
| −xy | −0.002 | −0.015 | 0.011 | −0.004 | 0.014 | −0.060 | 0.020 | 0.012 |

Each column of the stiffness is the difference between two such stresses over 0.012. So C₁₁ = (0.996 − (−1.037))/0.012 = 169.4 GPa. Making the matrix symmetric and giving it the relaxed structure's symmetry changes no entry by more than 0.1 GPa.

| C (GPa) | xx | yy | zz | yz | xz | xy |
| --- | --- | --- | --- | --- | --- | --- |
| xx | 169.4 | 17.2 | 18.5 | 0.9 | −1.3 | 0.4 |
| yy | 17.2 | 35.7 | 22.7 | −7.0 | 0.8 | 2.4 |
| zz | 18.5 | 22.7 | 43.4 | −7.6 | −3.2 | −1.9 |
| yz | 0.9 | −7.0 | −7.6 | 7.0 | −1.5 | 0.6 |
| xz | −1.3 | 0.8 | −3.2 | −1.5 | 11.6 | −2.1 |
| xy | 0.4 | 2.4 | −1.9 | 0.6 | −2.1 | 9.7 |

Its least eigenvalue is 4.5 GPa, so it resists every strain. Its inverse is the compliance S, and one over the sum of S's upper left nine entries is the static bulk modulus under even pressure, 22.5 GPa.

#### Grüneisen parameters

The force constants were calculated again in each of the twelve strained cells. A mode with eigenvector e and angular frequency ω then has γᵢ = −⟨e|∂D/∂εᵢ|e⟩/(2ω²) = −∂ln ω/∂εᵢ, where D is the dynamical matrix, and its volume parameter is the mean of γ along x, y and z. The optical modes at Γ are these. Modes within 0.005 THz share their mean. No separate long-range electric term is added to the phonons, so the splitting of longitudinal from transverse optical modes is missing at Γ and rough near it.

| Mode | THz | Mostly | γ xx | γ yy | γ zz | γ volume |
| --- | --- | --- | --- | --- | --- | --- |
| 4 | 0.78 | Ir 77% | 3.69 | 0.37 | 0.33 | 1.46 |
| 5 | 0.96 | Ir 65% | 1.83 | −0.10 | −0.84 | 0.30 |
| 6 | 1.12 | O 32% | 4.30 | 4.58 | 4.35 | 4.41 |
| 7 | 1.20 | Ir 54% | 0.63 | 1.26 | −0.03 | 0.62 |
| 8 | 1.39 | O 35% | 1.95 | −0.79 | 0.63 | 0.59 |
| 9 | 1.64 | O 50% | 2.66 | 2.44 | 2.69 | 2.60 |
| 10 | 2.12 | O 46% | 3.71 | 0.45 | −0.15 | 1.34 |
| 11 | 2.24 | O 41% | 2.95 | 2.80 | 2.77 | 2.84 |
| 12 | 2.43 | K 51% | 1.53 | 1.43 | 0.73 | 1.23 |
| 13 | 2.52 | K 59% | 1.35 | 1.80 | 1.34 | 1.49 |
| 14 | 2.60 | K 41% | 1.41 | 0.74 | 1.13 | 1.09 |
| 15 | 2.63 | K 71% | 1.00 | 1.60 | 1.70 | 1.44 |
| 16 | 2.71 | K 74% | 2.27 | 2.03 | 1.91 | 2.07 |
| 17 | 2.83 | K 65% | 2.76 | 2.21 | 1.10 | 2.02 |
| 18 | 2.85 | O 44% | 4.11 | 2.91 | −0.05 | 2.32 |
| 19 | 2.94 | O 55% | 3.09 | 3.02 | 1.90 | 2.67 |
| 20 | 3.01 | K 62% | 1.09 | 2.02 | 0.75 | 1.29 |
| 21 | 3.06 | K 56% | 2.28 | 2.51 | 0.77 | 1.85 |
| 22 | 3.13 | O 48% | 2.89 | 0.80 | 2.35 | 2.02 |
| 23 | 3.28 | K 47% | 3.21 | 2.71 | 1.64 | 2.52 |
| 24 | 3.36 | K 53% | 0.95 | 2.35 | 2.11 | 1.80 |
| 25 | 3.49 | K 74% | 2.04 | 2.26 | 2.75 | 2.35 |
| 26 | 3.57 | K 90% | 0.51 | 1.09 | 0.63 | 0.74 |
| 27 | 3.75 | K 73% | 1.73 | 2.08 | 2.80 | 2.20 |
| 28 | 3.81 | K 51% | 1.33 | 1.59 | 1.69 | 1.54 |
| 29 | 3.95 | K 50% | 0.72 | 1.07 | 1.71 | 1.17 |
| 30 | 4.01 | Ir 52% | 0.56 | 1.09 | 1.15 | 0.93 |
| 31 | 4.03 | K 49% | 0.42 | 1.41 | 1.34 | 1.06 |
| 32 | 4.21 | K 78% | 3.16 | 1.64 | 2.61 | 2.47 |
| 33 | 4.24 | K 75% | 3.31 | 2.26 | 3.00 | 2.86 |
| 34 | 4.48 | K 77% | 1.35 | 1.02 | 2.31 | 1.56 |
| 35 | 4.51 | K 65% | 0.81 | 0.94 | 2.01 | 1.26 |
| 36 | 4.66 | K 53% | 1.86 | 2.41 | 2.60 | 2.29 |
| 37 | 4.88 | K 46% | 2.17 | 2.34 | 2.52 | 2.34 |
| 38 | 4.95 | K 54% | 1.33 | 1.66 | 1.11 | 1.37 |
| 39 | 5.03 | K 59% | 1.21 | 2.93 | 2.24 | 2.13 |
| 40 | 5.05 | K 65% | 1.90 | 2.74 | 3.28 | 2.64 |
| 41 | 5.13 | K 58% | 1.87 | 3.41 | 2.67 | 2.65 |
| 42 | 5.19 | K 35% | 1.46 | 2.62 | 1.52 | 1.87 |
| 43 | 5.26 | K 73% | 0.86 | 1.95 | 1.34 | 1.38 |
| 44 | 5.33 | K 67% | 1.23 | 1.34 | 1.87 | 1.48 |
| 45 | 5.38 | Ir 46% | 1.15 | 0.97 | 0.90 | 1.00 |
| 46 | 5.48 | K 50% | 1.19 | 1.57 | 1.87 | 1.55 |
| 47 | 5.65 | O 91% | −2.31 | 1.06 | 0.75 | −0.17 |
| 48 | 5.83 | O 92% | −2.09 | 1.28 | 0.99 | 0.06 |
| 49 | 5.98 | K 54% | 1.57 | 1.76 | 1.73 | 1.69 |
| 50 | 6.05 | K 64% | 1.64 | 1.74 | 1.76 | 1.71 |
| 51 | 8.13 | O 97% | 0.91 | 0.33 | 0.14 | 0.46 |
| 52 | 8.14 | O 97% | 0.93 | 0.41 | 0.20 | 0.51 |
| 53 | 8.42 | Ir 89% | 1.56 | 0.11 | 0.11 | 0.59 |
| 54 | 8.45 | Ir 89% | 1.56 | 0.10 | 0.17 | 0.61 |
| 55 | 9.82 | O 87% | 0.37 | 0.30 | 0.22 | 0.30 |
| 56 | 9.92 | O 88% | 0.40 | 0.29 | 0.26 | 0.32 |
| 57 | 10.45 | O 99% | 0.11 | 0.35 | 0.29 | 0.25 |
| 58 | 10.45 | O 99% | 0.11 | 0.35 | 0.29 | 0.25 |
| 59 | 10.93 | O 98% | 0.35 | 0.49 | 0.49 | 0.44 |
| 60 | 10.98 | O 99% | 0.38 | 0.51 | 0.53 | 0.48 |
| 61 | 11.80 | O 78% | 0.20 | 0.10 | 0.17 | 0.15 |
| 62 | 11.85 | O 79% | 0.22 | 0.15 | 0.17 | 0.18 |
| 63 | 11.94 | O 79% | 0.17 | 0.26 | 0.18 | 0.20 |
| 64 | 12.03 | O 80% | 0.19 | 0.33 | 0.25 | 0.25 |
| 65 | 12.25 | O 82% | 0.31 | 0.31 | 0.35 | 0.32 |
| 66 | 12.29 | O 83% | 0.31 | 0.34 | 0.40 | 0.35 |
| 67 | 12.95 | O 98% | 2.19 | 0.23 | 0.42 | 0.95 |
| 68 | 12.96 | O 98% | 2.11 | 0.26 | 0.42 | 0.93 |
| 69 | 13.59 | O 97% | 1.79 | 0.27 | 0.42 | 0.83 |
| 70 | 13.61 | O 97% | 1.80 | 0.24 | 0.40 | 0.81 |
| 71 | 14.13 | O 91% | 1.51 | 0.27 | 0.32 | 0.70 |
| 72 | 14.16 | O 91% | 1.51 | 0.25 | 0.33 | 0.70 |
| 73 | 17.18 | O 94% | 1.53 | 0.07 | 0.26 | 0.62 |
| 74 | 17.28 | O 94% | 1.88 | 0.13 | 0.24 | 0.75 |
| 75 | 17.70 | O 94% | 1.54 | 0.20 | 0.24 | 0.66 |
| 76 | 17.98 | O 94% | 1.20 | 0.21 | 0.24 | 0.55 |
| 77 | 18.51 | O 96% | 2.22 | 0.11 | 0.21 | 0.85 |
| 78 | 18.52 | O 96% | 2.15 | 0.13 | 0.21 | 0.83 |
| 79 | 20.64 | O 98% | 0.56 | 0.15 | 0.26 | 0.32 |
| 80 | 21.55 | O 98% | 0.62 | 0.17 | 0.26 | 0.35 |
| 81 | 21.97 | O 88% | 1.17 | 0.13 | 0.21 | 0.50 |
| 82 | 22.03 | O 88% | 1.15 | 0.09 | 0.21 | 0.48 |
| 83 | 25.74 | O 99% | 0.08 | 0.13 | 0.10 | 0.10 |
| 84 | 25.77 | O 99% | 0.09 | 0.14 | 0.07 | 0.10 |
| 85 | 26.42 | O 67% | 0.10 | 0.14 | 0.06 | 0.10 |
| 86 | 26.55 | O 67% | 0.10 | 0.19 | 0.03 | 0.11 |
| 87 | 26.96 | O 67% | 0.13 | 0.17 | 0.25 | 0.18 |
| 88 | 27.36 | O 66% | 0.14 | 0.10 | 0.21 | 0.15 |
| 89 | 27.55 | O 66% | 0.15 | 0.24 | 0.25 | 0.21 |
| 90 | 27.64 | O 67% | 0.11 | 0.16 | 0.31 | 0.19 |

Over the whole mesh, with the branches numbered by frequency at each wave vector:

| Branch | Range (THz) | Mean γ | Its standard deviation | Heat capacity at 300 K (k) | Mostly |
| --- | --- | --- | --- | --- | --- |
| 1 | 0.13 to 1.27 | −0.31 | 1.13 | 0.999 | Ir 54% |
| 2 | 0.26 to 1.43 | 0.36 | 0.84 | 0.998 | Ir 51% |
| 3 | 0.50 to 1.56 | 0.99 | 0.70 | 0.997 | Ir 48% |
| 4 | 0.83 to 1.69 | 1.29 | 0.99 | 0.996 | Ir 40% |
| 5 | 0.93 to 1.83 | 1.35 | 1.01 | 0.995 | Ir 39% |
| 6 | 1.05 to 1.92 | 1.74 | 0.90 | 0.994 | O 31% |
| 7 | 1.12 to 1.98 | 2.02 | 0.84 | 0.993 | O 32% |
| 8 | 1.38 to 2.15 | 1.89 | 0.65 | 0.992 | K 35% |
| 9 | 1.54 to 2.20 | 1.62 | 0.60 | 0.992 | K 34% |
| 10 | 1.77 to 2.38 | 1.45 | 0.52 | 0.990 | K 37% |
| 11 | 1.90 to 2.45 | 1.41 | 0.60 | 0.989 | K 38% |
| 12 | 2.19 to 2.54 | 1.59 | 0.67 | 0.988 | K 43% |
| 13 | 2.26 to 2.63 | 1.66 | 0.53 | 0.987 | K 45% |
| 14 | 2.41 to 2.69 | 1.69 | 0.53 | 0.986 | K 49% |
| 15 | 2.49 to 2.78 | 1.66 | 0.46 | 0.985 | K 49% |
| 16 | 2.60 to 2.88 | 1.71 | 0.46 | 0.984 | K 51% |
| 17 | 2.65 to 2.93 | 1.78 | 0.43 | 0.983 | K 52% |
| 18 | 2.76 to 3.10 | 1.85 | 0.44 | 0.982 | K 55% |
| 19 | 2.88 to 3.14 | 1.73 | 0.39 | 0.981 | K 53% |
| 20 | 2.97 to 3.22 | 1.80 | 0.38 | 0.980 | K 48% |
| 21 | 3.06 to 3.28 | 1.89 | 0.41 | 0.979 | K 48% |
| 22 | 3.11 to 3.40 | 1.86 | 0.34 | 0.978 | K 53% |
| 23 | 3.22 to 3.45 | 1.90 | 0.31 | 0.976 | K 52% |
| 24 | 3.29 to 3.53 | 1.91 | 0.34 | 0.975 | K 52% |
| 25 | 3.37 to 3.65 | 1.62 | 0.52 | 0.974 | K 64% |
| 26 | 3.47 to 3.76 | 1.60 | 0.33 | 0.973 | K 55% |
| 27 | 3.55 to 3.88 | 1.50 | 0.39 | 0.971 | K 57% |
| 28 | 3.61 to 4.01 | 1.56 | 0.37 | 0.969 | K 56% |
| 29 | 3.78 to 4.15 | 1.62 | 0.43 | 0.968 | K 62% |
| 30 | 3.83 to 4.24 | 1.63 | 0.44 | 0.966 | K 62% |
| 31 | 3.97 to 4.43 | 1.96 | 0.35 | 0.964 | K 62% |
| 32 | 4.12 to 4.47 | 2.14 | 0.38 | 0.962 | K 64% |
| 33 | 4.23 to 4.50 | 2.12 | 0.35 | 0.960 | K 64% |
| 34 | 4.38 to 4.55 | 1.99 | 0.30 | 0.959 | K 70% |
| 35 | 4.45 to 4.66 | 1.75 | 0.25 | 0.957 | K 71% |
| 36 | 4.49 to 4.71 | 1.72 | 0.25 | 0.956 | K 68% |
| 37 | 4.58 to 4.93 | 1.58 | 0.42 | 0.953 | K 48% |
| 38 | 4.63 to 4.96 | 1.78 | 0.44 | 0.952 | K 55% |
| 39 | 4.82 to 5.08 | 2.22 | 0.24 | 0.950 | K 58% |
| 40 | 4.87 to 5.11 | 2.20 | 0.29 | 0.949 | K 63% |
| 41 | 4.96 to 5.19 | 1.89 | 0.54 | 0.947 | K 57% |
| 42 | 5.03 to 5.25 | 1.88 | 0.43 | 0.946 | K 56% |
| 43 | 5.09 to 5.33 | 1.66 | 0.46 | 0.944 | K 50% |
| 44 | 5.18 to 5.46 | 1.61 | 0.36 | 0.942 | K 55% |
| 45 | 5.29 to 5.73 | 1.38 | 0.21 | 0.938 | K 57% |
| 46 | 5.45 to 5.83 | 1.46 | 0.20 | 0.936 | K 49% |
| 47 | 5.70 to 5.94 | 1.43 | 0.66 | 0.929 | K 45% |
| 48 | 5.80 to 6.03 | 1.42 | 0.59 | 0.928 | K 47% |
| 49 | 5.92 to 7.29 | 0.63 | 0.69 | 0.911 | O 63% |
| 50 | 6.02 to 7.33 | 0.73 | 0.67 | 0.909 | O 52% |
| 51 | 7.12 to 8.11 | 0.65 | 0.20 | 0.883 | O 80% |
| 52 | 7.19 to 8.18 | 0.63 | 0.12 | 0.881 | O 84% |
| 53 | 7.60 to 8.42 | 0.49 | 0.34 | 0.874 | Ir 63% |
| 54 | 7.62 to 8.44 | 0.50 | 0.34 | 0.873 | Ir 61% |
| 55 | 8.87 to 9.86 | 0.38 | 0.09 | 0.830 | O 87% |
| 56 | 8.94 to 9.91 | 0.38 | 0.09 | 0.828 | O 87% |
| 57 | 10.43 to 10.50 | 0.24 | 0.01 | 0.796 | O 99% |
| 58 | 10.46 to 10.55 | 0.25 | 0.01 | 0.794 | O 99% |
| 59 | 10.92 to 11.00 | 0.44 | 0.01 | 0.779 | O 98% |
| 60 | 10.97 to 11.11 | 0.43 | 0.03 | 0.776 | O 98% |
| 61 | 11.55 to 11.80 | 0.17 | 0.01 | 0.754 | O 80% |
| 62 | 11.64 to 11.85 | 0.17 | 0.01 | 0.751 | O 80% |
| 63 | 11.94 to 12.04 | 0.23 | 0.01 | 0.743 | O 79% |
| 64 | 12.00 to 12.14 | 0.26 | 0.01 | 0.740 | O 80% |
| 65 | 12.24 to 12.26 | 0.33 | 0.01 | 0.733 | O 82% |
| 66 | 12.26 to 12.31 | 0.34 | 0.01 | 0.732 | O 82% |
| 67 | 12.99 to 14.48 | 0.85 | 0.13 | 0.677 | O 97% |
| 68 | 12.99 to 14.49 | 0.83 | 0.14 | 0.676 | O 97% |
| 69 | 13.56 to 14.62 | 0.75 | 0.09 | 0.663 | O 96% |
| 70 | 13.65 to 14.73 | 0.75 | 0.07 | 0.660 | O 95% |
| 71 | 14.14 to 15.68 | 0.86 | 0.16 | 0.641 | O 93% |
| 72 | 14.17 to 15.73 | 0.86 | 0.13 | 0.637 | O 94% |
| 73 | 16.37 to 17.21 | 0.75 | 0.07 | 0.565 | O 93% |
| 74 | 16.43 to 17.26 | 0.78 | 0.04 | 0.564 | O 92% |
| 75 | 17.62 to 17.81 | 0.54 | 0.06 | 0.534 | O 95% |
| 76 | 17.77 to 18.03 | 0.52 | 0.04 | 0.527 | O 94% |
| 77 | 18.51 to 18.84 | 0.81 | 0.02 | 0.499 | O 94% |
| 78 | 18.52 to 18.86 | 0.81 | 0.02 | 0.498 | O 94% |
| 79 | 20.23 to 20.84 | 0.38 | 0.07 | 0.434 | O 95% |
| 80 | 20.46 to 21.48 | 0.37 | 0.08 | 0.424 | O 95% |
| 81 | 20.81 to 21.99 | 0.45 | 0.06 | 0.410 | O 91% |
| 82 | 20.92 to 22.33 | 0.44 | 0.08 | 0.404 | O 91% |
| 83 | 25.74 to 25.80 | 0.10 | 0.00 | 0.284 | O 99% |
| 84 | 25.76 to 25.82 | 0.10 | 0.00 | 0.284 | O 99% |
| 85 | 26.43 to 26.85 | 0.11 | 0.01 | 0.263 | O 67% |
| 86 | 26.54 to 27.03 | 0.13 | 0.02 | 0.258 | O 67% |
| 87 | 26.96 to 27.30 | 0.15 | 0.02 | 0.251 | O 66% |
| 88 | 27.26 to 27.44 | 0.17 | 0.03 | 0.247 | O 66% |
| 89 | 27.40 to 27.58 | 0.18 | 0.03 | 0.244 | O 67% |
| 90 | 27.55 to 27.79 | 0.20 | 0.03 | 0.240 | O 67% |

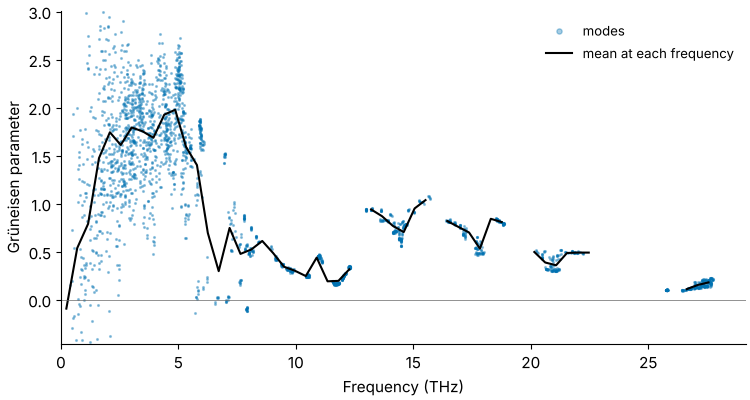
The volume Grüneisen parameters of 2,500 modes of S6 picked at random from the mesh, of which 27 lie outside the plot. A positive one softens as the crystal swells. Modes with a negative one hold 2.6% of the heat capacity at 300 K.

#### Expansion to first order

Warming at a fixed cell builds up a thermal pressure, positive in compression, whose slope with temperature is Σ c·γᵢ/V over the modes, where c is a mode's heat capacity. Letting the cell yield turns that into α = S·Σ c·γ/V. At 300 K, Cv = 2.4022 k per atom and V = 17.937 Å³ per atom, so Cv/V = 1.8490 MPa/K.

| Direction | γ, weighted by heat capacity | Thermal pressure's slope (MPa/K) | α (10⁻⁶/K) |
| --- | --- | --- | --- |
| xx | 1.396 | 2.581 | 8.09 |
| yy | 1.171 | 2.165 | 44.24 |
| zz | 1.122 | 2.075 | 23.39 |
| yz | −0.207 | −0.382 | 12.81 |
| xz | −0.061 | −0.113 | −3.28 |
| xy | 0.063 | 0.116 | 3.47 |

The first three add up to a volume coefficient of 75.7×10⁻⁶/K, and the shears are engineering strains. The tensor's principal values are 7.7, 21.9, 46.1×10⁻⁶/K. Zero-point motion alone swells the static cell by 1.03% in volume. The heat capacity at constant pressure adds T·V·α·C·α, which is 0.0628 k per atom at 300 K.

| T (K) | γ = αBV/Cv | α along a (10⁻⁶/K) | along b | along c | α volume | Volume over the static one (%) | Cp (J/(K mol of atoms)) |
| --- | --- | --- | --- | --- | --- | --- | --- |
| 30 | 0.622 | 2.22 | 3.20 | 5.40 | 7.45 | 1.036 | 2.914 |
| 40 | 0.838 | 3.14 | 8.70 | 7.55 | 15.80 | 1.048 | 4.597 |
| 50 | 0.967 | 3.77 | 14.31 | 9.67 | 24.52 | 1.068 | 6.187 |
| 75 | 1.099 | 4.66 | 25.38 | 13.78 | 42.15 | 1.153 | 9.389 |
| 100 | 1.116 | 5.19 | 32.21 | 16.28 | 53.28 | 1.273 | 11.716 |
| 125 | 1.096 | 5.64 | 36.38 | 17.85 | 60.30 | 1.416 | 13.532 |
| 150 | 1.066 | 6.09 | 39.02 | 18.92 | 64.96 | 1.573 | 15.025 |
| 200 | 1.007 | 6.91 | 41.95 | 20.30 | 70.58 | 1.913 | 17.377 |
| 250 | 0.959 | 7.58 | 43.41 | 21.16 | 73.75 | 2.275 | 19.142 |
| 300 | 0.923 | 8.09 | 44.24 | 21.74 | 75.72 | 2.649 | 20.495 |
| 350 | 0.897 | 8.47 | 44.75 | 22.15 | 77.04 | 3.031 | 21.545 |
| 400 | 0.878 | 8.75 | 45.09 | 22.45 | 77.96 | 3.419 | 22.372 |
| 450 | 0.863 | 8.96 | 45.33 | 22.67 | 78.63 | 3.810 | 23.035 |
| 500 | 0.852 | 9.12 | 45.51 | 22.84 | 79.13 | 4.205 | 23.577 |
| 600 | 0.836 | 9.35 | 45.74 | 23.08 | 79.81 | 5.000 | 24.410 |
| 700 | 0.826 | 9.50 | 45.88 | 23.23 | 80.24 | 5.800 | 25.029 |

Under 30 K the mesh is too coarse for the few modes that count. By 800 K the strain from warming has passed 1.7% in the mean or 3% in one direction, and a theory of first order gives no value.

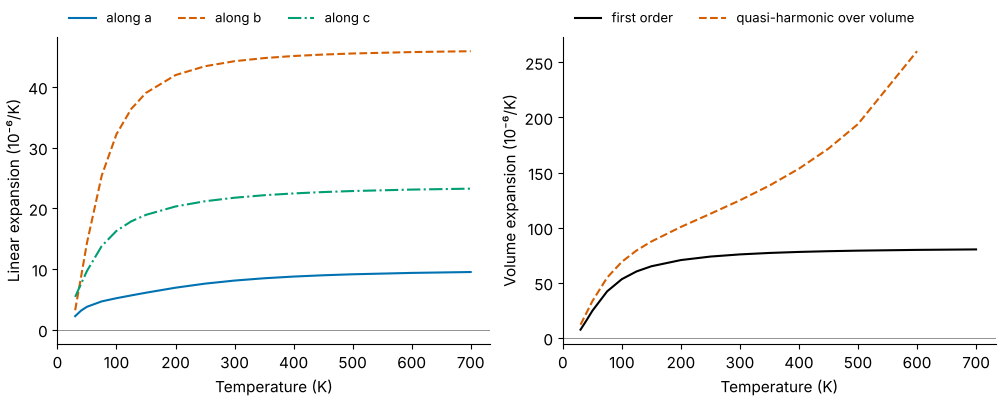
The coefficients of thermal expansion of S6, along the conventional cell's axes to first order (left) and of its volume (right). The first-order curves end before the strain from warming passes 1.7% in the mean or 3% in one direction. The quasi-harmonic curve ends where its least free energy leaves the volumes in the fit, or at 1,000 K.

#### The quasi-harmonic approximation over volume

At each of these volumes the cell's shape and the atoms were relaxed in the static potential, and the phonons were calculated again. Energies are in meV per atom, the static one being measured from the static minimum.

| Change (%) | Volume (Å³/atom) | Static energy | Static pressure (GPa) | Lowest mode (THz) | Mean (THz) | Phonons' free energy at 0 K | 300 K | 600 K | 900 K | In the fit |
| --- | --- | --- | --- | --- | --- | --- | --- | --- | --- | --- |
| −3.5 | 17.309 | 1.40 | 0.718 | 0.12 | 9.429 | 58.49 | 15.24 | −93.66 | −239.77 | yes |
| −2.0 | 17.578 | 0.48 | 0.407 | 0.12 | 9.377 | 58.17 | 14.38 | −95.29 | −242.19 | yes |
| −1.0 | 17.757 | 0.12 | 0.219 | 0.11 | 9.343 | 57.96 | 13.85 | −96.28 | −243.67 | yes |
| 0.0 | 17.937 | 0.00 | 0.000 | 0.12 | 9.304 | 57.72 | 13.29 | −97.32 | −245.21 | yes |
| 1.0 | 18.116 | 0.13 | −0.226 | 0.13 | 9.261 | 57.45 | 12.59 | −98.65 | −247.17 | yes |
| 2.0 | 18.295 | 0.50 | −0.448 | 0.12 | 9.217 | 57.17 | 11.83 | −100.10 | −249.32 | yes |
| 3.5 | 18.564 | 1.53 | −0.763 | 0.12 | 9.146 | 56.74 | 10.54 | −102.55 | −252.97 | yes |
| 5.0 | 18.834 | 3.06 | −1.062 | 0.12 | 9.079 | 56.32 | 9.29 | −104.95 | −256.52 | yes |
| 7.0 | 19.192 | 5.86 | −1.430 | 0.13 | 8.988 | 55.76 | 7.44 | −108.51 | −261.82 | yes |
| 9.5 | 19.641 | 10.43 | −1.828 | 0.12 | 8.883 | 55.10 | 5.08 | −113.05 | −268.58 | yes |

The static energy is fitted by a third-order Birch–Murnaghan curve, which gives the calculated pressures within 0.05 GPa, and the phonons' free energy by a parabola, which misses it at 300 K by at most 0.099 meV per atom. Their sum F is least at the equilibrium volume. There B = V·∂²F/∂V², α = (∂s/∂V)/B with s the entropy, and Cp = Cv + T·V·B·α².

| T (K) | Volume (Å³/atom) | B (GPa) | α volume (10⁻⁶/K) | The same to first order | Cp (J/(K mol of atoms)) |
| --- | --- | --- | --- | --- | --- |
| 0 | 18.1104 | 21.0 | 0.0 | 0.0 | 0.000 |
| 50 | 18.1198 | 20.7 | 33.2 | 24.5 | 6.309 |
| 75 | 18.1402 | 20.4 | 54.6 | 42.2 | 9.522 |
| 100 | 18.1681 | 20.0 | 69.0 | 53.3 | 11.848 |
| 125 | 18.2025 | 19.7 | 79.3 | 60.3 | 13.668 |
| 150 | 18.2404 | 19.3 | 87.4 | 65.0 | 15.174 |
| 200 | 18.3267 | 18.5 | 100.6 | 70.6 | 17.578 |
| 250 | 18.4246 | 17.8 | 112.6 | 73.8 | 19.437 |
| 300 | 18.5342 | 17.0 | 124.8 | 75.7 | 20.935 |
| 350 | 18.6561 | 16.1 | 138.2 | 77.0 | 22.198 |
| 400 | 18.7925 | 15.3 | 153.5 | 78.0 | 23.331 |
| 450 | 18.9458 | 14.3 | 171.7 | 78.6 | 24.426 |
| 500 | 19.1189 | 13.3 | 194.0 | 79.1 | 25.582 |
| 600 | 19.5520 | 11.1 | 260.1 | 79.8 | 28.637 |

By 700 K the least free energy has left the volumes in the fit, and no value is given.

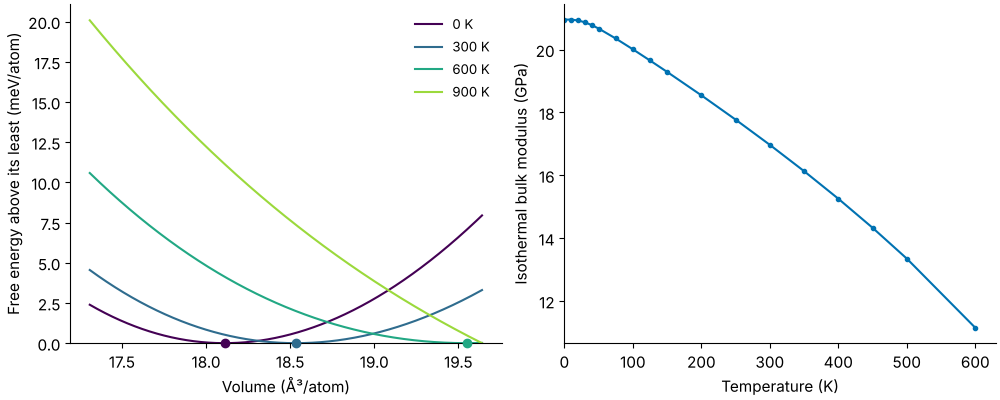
The fitted quasi-harmonic free energy of S6 against volume, each curve measured from its own lowest value, with a dot on each minimum that lies inside the range (left). The bulk modulus is the curvature at the minimum (right).

#### Error bars

The first-order calculation was repeated with a supercell of 1050 atoms, a mesh of 10×6×4 and strains of ±1.0%. Its lowest mode is 0.18 THz. At 300 K the two runs give the following.

| Run | α along a (10⁻⁶/K) | along b | along c | α volume | γ = αBV/Cv | Static B (GPa) | Cp (J/(K mol of atoms)) | Entropy (J/(K mol of atoms)) |
| --- | --- | --- | --- | --- | --- | --- | --- | --- |
| Main | 8.09 | 44.24 | 21.74 | 75.72 | 0.92 | 22.54 | 20.49 | 27.34 |
| Repeated | 7.98 | 40.68 | 23.16 | 72.85 | 0.88 | 22.38 | 20.46 | 27.33 |

The fit over volume was repeated without an outer volume.

| Fit | B (GPa) | α volume (10⁻⁶/K) |
| --- | --- | --- |
| All volumes | 16.97 | 124.80 |
| Without the smallest | 17.32 | 122.11 |
| Without the largest | 16.85 | 129.51 |

| Value | Source | Arithmetic | Change |
| --- | --- | --- | --- |
| Volume expansion, first order (10⁻⁶/K) | supercell, mesh and strain | 72.85 − 75.72 | −2.87 |
| Volume expansion, first order (10⁻⁶/K) | the two theories | 124.80 − 75.72 | 49.08 |
| Volume expansion, quasi-harmonic over volume (10⁻⁶/K) | the two theories | 75.72 − 124.80 | −49.08 |
| Volume expansion, quasi-harmonic over volume (10⁻⁶/K) | the fit's range | 129.51 − 124.80 | 4.71 |
| Grüneisen parameter, αBV/Cv | supercell, mesh and strain | 0.88 − 0.92 | −0.04 |
| Grüneisen parameter, αBV/Cv | the two theories | 49.08 × 0.0122, which is BV/Cv in 10⁶ K | 0.60 |
| Cp (J/(K mol of atoms)) | supercell, mesh and strain | 20.46 − 20.49 | −0.03 |
| Cp (J/(K mol of atoms)) | the expansion's bar | 2 × 49.16/75.72 × 0.52, which is Cp − Cv | 0.68 |
| Vibrational entropy (J/(K mol of atoms)) | supercell, mesh and strain | 27.33 − 27.34 | −0.01 |
| Static bulk modulus (GPa) | supercell, mesh and strain | 22.38 − 22.54 | −0.16 |
| Bulk modulus, quasi-harmonic over volume (GPa) | the fit's range | 17.32 − 16.97 | 0.35 |

A value's bar is the root of the sum of the squares of its changes, and at least one in the last place that is printed.

### The polymorph's values

| At 300 K | Value | Error bar | The bar covers |
| --- | --- | --- | --- |
| Volume expansion, first order (10⁻⁶/K) | 75.7 | ±49.2 | supercell, mesh and strain; the two theories |
| Volume expansion, quasi-harmonic over volume (10⁻⁶/K) | 124.8 | ±49.3 | the two theories; the fit's range |
| Grüneisen parameter, αBV/Cv | 0.92 | ±0.60 | supercell, mesh and strain; the two theories |
| Cp (J/(K mol of atoms)) | 20.49 | ±0.68 | supercell, mesh and strain; the expansion's bar |
| Vibrational entropy (J/(K mol of atoms)) | 27.34 | ±0.01 | supercell, mesh and strain |
| Static bulk modulus (GPa) | 22.5 | ±0.2 | supercell, mesh and strain |
| Bulk modulus, quasi-harmonic over volume (GPa) | 17.0 | ±0.3 | the fit's range |
| Cp (J/(g K)) | 0.426 | ±0.014 | supercell, mesh and strain; the expansion's bar |
| Debye temperature of the hot limit, from the mean square frequency (K) | 750 | not calculated | nothing |

The linear expansion of S6 at 300 K, to first order and in 10⁻⁶/K, is:

| Run | Along a | Along b | Along c | Least principal value | Middle | Greatest |
| --- | --- | --- | --- | --- | --- | --- |
| Main | 8.1 | 44.2 | 21.7 | 7.7 | 21.9 | 46.1 |
| Repeated with other settings | 8.0 | 40.7 | 23.2 | 7.7 | 23.2 | 41.9 |

As a test, six supercells were drawn from the harmonic phonons' own distribution of displacements, with zero-point motion. This is the rms force that the harmonic constants miss in them, as a share of the whole, at the first of 100, 300 and 600 K where it passes 40%. The test's supercell is smaller than the phonons', and has harmonic constants of its own. A large share need not shift an element's mean frequency much.

| T (K) | All atoms of S6 | O | K | Cr | Ir |
| --- | --- | --- | --- | --- | --- |
| 300 | 30% | 35% | 41% | 25% | 21% |
| 600 | 43% | 49% | 64% | 31% | 28% |

No bar covers anharmonicity beyond the quasi-harmonic level or the functional's error. The potential has no spins, so magnetic order, its heat capacity and its coupling to the lattice are left out. In S6 43% of the rms force at 600 K isn't harmonic, so its values at that temperature and above are rough. For K in S6 41% of the rms force isn't harmonic at 300 K, so that element's motion is rough from there. No separate long-range electric term is added to the phonons, so the splitting of longitudinal from transverse optical modes is missing at Γ and rough near it. Values above room temperature assume that the phase survives. The electrons' heat capacity is left out.

The route over volume fits a parabola to the phonons' free energy and entropy. On the same volumes, other polynomials give:

| T (K) | Fit | Volume expansion (10⁻⁶/K) | Bulk modulus (GPa) |
| --- | --- | --- | --- |
| 600 | Parabola, as above | 260.1 | 11.1 |
| 600 | Cubic | 157.5 | 17.0 |
| 600 | Quartic | 113.6 | 23.1 |

So these quasi-harmonic values hang on the fit's order, which no bar covers. The higher orders also follow the noise more, so they don't replace the parabola's.

## Thermal conductivity of the lattice of polymorph S6

The phonons here are calculated in the learned interatomic potential that was used for the structure search.

Phonons carry heat in two ways. Each mode travels as a particle until it is scattered, which gives κ = Σ c·v·v·τ/V from its heat capacity c, group velocity v and lifetime τ. Where branches lie closer together than their widths, heat also passes between them like a wave. That second part, the coherence, comes from the terms of the Green–Kubo formula that join two different branches at one wave vector, each weighted by a Lorentzian of their difference in frequency with the sum of their widths. It is negligible in simple crystals, but its share grows with temperature, and it can dominate in large or soft cells. Both need the modes' widths, and so the cubic part of the energy.

### Polymorph S6

The structure (30 atoms in the primitive cell) is at rest in the potential, and its harmonic constants come from a supercell of 2460 atoms.

#### How anharmonic it is

Six supercells were drawn at each temperature from the harmonic phonons' own distribution of displacements, with zero-point motion and without modes under 0.3 THz. The measure is the rms of the force that the harmonic constants miss, over the rms of the whole force. The test's supercell is smaller than the phonons', and has harmonic constants of its own. Perturbation theory is taken here to be rough where that passes 0.4.

| T (K) | All atoms | O | K | Cr | Ir |
| --- | --- | --- | --- | --- | --- |
| 100 | 0.179 | 0.186 | 0.264 | 0.174 | 0.160 |
| 300 | 0.301 | 0.352 | 0.408 | 0.247 | 0.208 |
| 600 | 0.430 | 0.485 | 0.639 | 0.313 | 0.280 |

#### Third-order force constants

Each atom of the primitive cell was moved by ±0.03 Å along each axis, together with each atom within 5.61 Å of it, in a supercell of 120 atoms. That took 44,280 supercells. From the force F on a third atom, Φ = −[F(+,+) − F(+,−) − F(−,+) + F(−,−)]/(4h²), where h is the step. The constants were kept for the 24,858 ordered sets of three atoms, the first in the primitive cell, that all lie within that range of one another. They should not depend on the order of the three, and averaging over the orders changed them by 0.27%. They should also sum to zero over any one atom, since moving the whole crystal costs nothing. The cut-off breaks that rule slightly, and restoring it changed them by 0.96%.

#### Widths

A mode decays into two others, or merges with one, at a rate given by the golden rule, and its width is that rate over 2π. The sum runs over a mesh of 180 wave vectors, of which 91 are distinct, with tetrahedra for the conservation of energy. Natural isotopes add a width that doesn't depend on temperature. Widths here are full widths in THz, and a lifetime is τ = 1/(2π × width). These are the optical modes at Γ. The rule fails for a mode that is wider than its frequency, and overstates the isotopes' width in a flat branch. No separate long-range electric term is added to the phonons, so the splitting of longitudinal from transverse optical modes is missing at Γ and rough near it.

| Mode | THz | Width at 100 K | 300 K | 600 K | From isotopes | Lifetime at 300 K (ps) |
| --- | --- | --- | --- | --- | --- | --- |
| 4 | 0.78 | 0.0159 | 0.0542 | 0.1102 | 0.0000 | 2.93 |
| 5 | 0.96 | 0.0130 | 0.0446 | 0.0904 | 0.0000 | 3.57 |
| 6 | 1.12 | 0.0368 | 0.1246 | 0.2526 | 0.0000 | 1.28 |
| 7 | 1.20 | 0.0199 | 0.0676 | 0.1371 | 0.0000 | 2.35 |
| 8 | 1.39 | 0.0225 | 0.0753 | 0.1524 | 0.0000 | 2.11 |
| 9 | 1.64 | 0.0605 | 0.2035 | 0.4118 | 0.0001 | 0.782 |
| 10 | 2.12 | 0.0488 | 0.1571 | 0.3166 | 0.0002 | 1.01 |
| 11 | 2.24 | 0.0724 | 0.2470 | 0.5010 | 0.0002 | 0.644 |
| 12 | 2.43 | 0.0431 | 0.1440 | 0.2914 | 0.0003 | 1.10 |
| 13 | 2.52 | 0.0504 | 0.1648 | 0.3332 | 0.0004 | 0.963 |
| 14 | 2.60 | 0.0456 | 0.1488 | 0.3004 | 0.0003 | 1.07 |
| 15 | 2.63 | 0.0560 | 0.1877 | 0.3802 | 0.0008 | 0.844 |
| 16 | 2.71 | 0.0668 | 0.2195 | 0.4436 | 0.0007 | 0.723 |
| 17 | 2.83 | 0.0737 | 0.2326 | 0.4681 | 0.0010 | 0.681 |
| 18 | 2.85 | 0.0858 | 0.2707 | 0.5446 | 0.0007 | 0.586 |
| 19 | 2.94 | 0.0898 | 0.2847 | 0.5731 | 0.0002 | 0.559 |
| 20 | 3.01 | 0.0595 | 0.1906 | 0.3847 | 0.0008 | 0.831 |
| 21 | 3.06 | 0.0702 | 0.2188 | 0.4395 | 0.0005 | 0.726 |
| 22 | 3.13 | 0.0771 | 0.2364 | 0.4742 | 0.0006 | 0.672 |
| 23 | 3.28 | 0.1029 | 0.3168 | 0.6359 | 0.0003 | 0.502 |
| 24 | 3.36 | 0.0452 | 0.1436 | 0.2892 | 0.0008 | 1.10 |
| 25 | 3.49 | 0.0807 | 0.2489 | 0.5000 | 0.0010 | 0.637 |
| 26 | 3.57 | 0.0400 | 0.1306 | 0.2648 | 0.0016 | 1.20 |
| 27 | 3.75 | 0.0649 | 0.2026 | 0.4077 | 0.0011 | 0.781 |
| 28 | 3.81 | 0.0664 | 0.1999 | 0.4005 | 0.0011 | 0.792 |
| 29 | 3.95 | 0.0507 | 0.1545 | 0.3100 | 0.0006 | 1.03 |
| 30 | 4.01 | 0.0385 | 0.1174 | 0.2356 | 0.0003 | 1.35 |
| 31 | 4.03 | 0.0466 | 0.1399 | 0.2802 | 0.0005 | 1.13 |
| 32 | 4.21 | 0.0786 | 0.2334 | 0.4671 | 0.0020 | 0.676 |
| 33 | 4.24 | 0.1048 | 0.3071 | 0.6134 | 0.0015 | 0.516 |
| 34 | 4.48 | 0.0664 | 0.1962 | 0.3929 | 0.0045 | 0.793 |
| 35 | 4.51 | 0.0695 | 0.2129 | 0.4290 | 0.0043 | 0.733 |
| 36 | 4.66 | 0.1005 | 0.3015 | 0.6055 | 0.0008 | 0.527 |
| 37 | 4.88 | 0.0699 | 0.2180 | 0.4411 | 0.0020 | 0.724 |
| 38 | 4.95 | 0.0542 | 0.1711 | 0.3480 | 0.0022 | 0.919 |
| 39 | 5.03 | 0.1000 | 0.2999 | 0.6027 | 0.0046 | 0.523 |
| 40 | 5.05 | 0.1124 | 0.3456 | 0.6973 | 0.0029 | 0.457 |
| 41 | 5.13 | 0.1049 | 0.3008 | 0.5997 | 0.0026 | 0.525 |
| 42 | 5.19 | 0.1067 | 0.3053 | 0.6098 | 0.0021 | 0.518 |
| 43 | 5.26 | 0.0715 | 0.2115 | 0.4240 | 0.0039 | 0.739 |
| 44 | 5.33 | 0.0955 | 0.2698 | 0.5373 | 0.0010 | 0.588 |
| 45 | 5.38 | 0.0541 | 0.1576 | 0.3159 | 0.0009 | 1.00 |
| 46 | 5.48 | 0.0889 | 0.2636 | 0.5291 | 0.0025 | 0.598 |
| 47 | 5.65 | 0.1212 | 0.3523 | 0.7039 | 0.0002 | 0.452 |
| 48 | 5.83 | 0.1508 | 0.4331 | 0.8662 | 0.0004 | 0.367 |
| 49 | 5.98 | 0.0996 | 0.3038 | 0.6131 | 0.0071 | 0.512 |
| 50 | 6.05 | 0.0735 | 0.2278 | 0.4659 | 0.0018 | 0.693 |
| 51 | 8.13 | 0.0663 | 0.1741 | 0.3453 | 0.0013 | 0.907 |
| 52 | 8.14 | 0.0684 | 0.1791 | 0.3551 | 0.0013 | 0.882 |
| 53 | 8.42 | 0.0449 | 0.1180 | 0.2359 | 0.0026 | 1.32 |
| 54 | 8.45 | 0.0424 | 0.1120 | 0.2241 | 0.0000 | 1.42 |
| 55 | 9.82 | 0.0517 | 0.1346 | 0.2681 | 0.0022 | 1.16 |
| 56 | 9.92 | 0.0447 | 0.1228 | 0.2479 | 0.0000 | 1.30 |
| 57 | 10.45 | 0.0616 | 0.1509 | 0.2955 | 0.0116 | 0.979 |
| 58 | 10.45 | 0.0557 | 0.1402 | 0.2755 | 0.0111 | 1.05 |
| 59 | 10.93 | 0.0780 | 0.1776 | 0.3440 | 0.0294 | 0.769 |
| 60 | 10.98 | 0.1132 | 0.2482 | 0.4776 | 0.0193 | 0.595 |
| 61 | 11.80 | 0.0150 | 0.0381 | 0.0747 | 0.0113 | 3.22 |
| 62 | 11.85 | 0.0301 | 0.0678 | 0.1308 | 0.0000 | 2.35 |
| 63 | 11.94 | 0.0042 | 0.0111 | 0.0218 | 0.0000 | 14.4 |
| 64 | 12.03 | 0.0071 | 0.0181 | 0.0354 | 0.0152 | 4.79 |
| 65 | 12.25 | 0.0243 | 0.0596 | 0.1163 | 0.0700 | 1.23 |
| 66 | 12.29 | 0.0338 | 0.0812 | 0.1579 | 0.0178 | 1.61 |
| 67 | 12.95 | 0.0817 | 0.2833 | 0.5923 | 0.0000 | 0.562 |
| 68 | 12.96 | 0.0751 | 0.2541 | 0.5290 | 0.0007 | 0.625 |
| 69 | 13.59 | 0.0665 | 0.2881 | 0.6342 | 0.0015 | 0.550 |
| 70 | 13.61 | 0.0607 | 0.2717 | 0.6015 | 0.0016 | 0.582 |
| 71 | 14.13 | 0.0278 | 0.0885 | 0.1823 | 0.0036 | 1.73 |
| 72 | 14.16 | 0.0321 | 0.0994 | 0.2039 | 0.0077 | 1.49 |
| 73 | 17.18 | 0.0931 | 0.2413 | 0.4773 | 0.0129 | 0.626 |
| 74 | 17.28 | 0.1098 | 0.3185 | 0.6419 | 0.0000 | 0.500 |
| 75 | 17.70 | 0.0803 | 0.2104 | 0.4153 | 0.0199 | 0.691 |
| 76 | 17.98 | 0.2086 | 0.4503 | 0.8569 | 0.0075 | 0.348 |
| 77 | 18.51 | 0.1484 | 0.3190 | 0.6046 | 0.0173 | 0.473 |
| 78 | 18.52 | 0.1522 | 0.3230 | 0.6108 | 0.0329 | 0.447 |
| 79 | 20.64 | 0.0799 | 0.1575 | 0.2925 | 0.0272 | 0.862 |
| 80 | 21.55 | 0.1281 | 0.2393 | 0.4384 | 0.0039 | 0.654 |
| 81 | 21.97 | 0.1019 | 0.1905 | 0.3492 | 0.0037 | 0.819 |
| 82 | 22.03 | 0.1739 | 0.3007 | 0.5414 | 0.0035 | 0.523 |
| 83 | 25.74 | 0.0106 | 0.0405 | 0.0849 | 0.0000 | 3.93 |
| 84 | 25.77 | 0.0173 | 0.0689 | 0.1458 | 0.1373 | 0.772 |
| 85 | 26.42 | 0.0066 | 0.0217 | 0.0444 | 0.0002 | 7.26 |
| 86 | 26.55 | 0.0067 | 0.0203 | 0.0409 | 0.0239 | 3.60 |
| 87 | 26.96 | 0.0102 | 0.0260 | 0.0504 | 0.0226 | 3.27 |
| 88 | 27.36 | 0.0108 | 0.0200 | 0.0362 | 0.1044 | 1.28 |
| 89 | 27.55 | 0.0185 | 0.0429 | 0.0813 | 0.0516 | 1.68 |
| 90 | 27.64 | 0.0146 | 0.0256 | 0.0458 | 0.0622 | 1.81 |

Over the whole mesh at 300 K, with the branches numbered by frequency and the means weighted by heat capacity:

| Branch | Mean THz | Heat capacity (kJ/(m³ K)) | Mean speed (km/s) | Mean width (THz) | Particle conductivity (mW/(m K)) |
| --- | --- | --- | --- | --- | --- |
| 1 | 0.79 | 25.5 | 1.174 | 0.0642 | 59.3 |
| 2 | 0.98 | 25.5 | 1.125 | 0.0724 | 53.5 |
| 3 | 1.16 | 25.4 | 1.004 | 0.0883 | 30.5 |
| 4 | 1.30 | 25.6 | 1.080 | 0.0984 | 21.8 |
| 5 | 1.48 | 25.5 | 1.121 | 0.1079 | 23.9 |
| 6 | 1.62 | 25.5 | 1.375 | 0.1188 | 69.0 |
| 7 | 1.75 | 25.5 | 1.410 | 0.1353 | 84.0 |
| 8 | 1.88 | 25.5 | 1.094 | 0.1448 | 51.5 |
| 9 | 1.98 | 25.4 | 0.934 | 0.1365 | 23.9 |
| 10 | 2.12 | 25.4 | 0.772 | 0.1410 | 8.4 |
| 11 | 2.26 | 25.4 | 0.828 | 0.1370 | 9.6 |
| 12 | 2.38 | 25.3 | 0.625 | 0.1691 | 4.6 |
| 13 | 2.48 | 25.3 | 0.490 | 0.1689 | 2.8 |
| 14 | 2.57 | 25.3 | 0.519 | 0.1910 | 2.4 |
| 15 | 2.66 | 25.3 | 0.486 | 0.1868 | 2.1 |
| 16 | 2.74 | 25.3 | 0.656 | 0.1996 | 9.1 |
| 17 | 2.81 | 25.2 | 0.599 | 0.2039 | 4.5 |
| 18 | 2.90 | 25.2 | 0.618 | 0.2093 | 4.1 |
| 19 | 3.01 | 25.2 | 0.671 | 0.2153 | 8.7 |
| 20 | 3.09 | 25.1 | 0.557 | 0.2128 | 4.5 |
| 21 | 3.16 | 25.1 | 0.529 | 0.2110 | 5.0 |
| 22 | 3.24 | 25.1 | 0.506 | 0.2243 | 3.7 |
| 23 | 3.34 | 25.1 | 0.488 | 0.2325 | 2.2 |
| 24 | 3.42 | 25.0 | 0.375 | 0.2312 | 1.1 |
| 25 | 3.51 | 25.0 | 0.406 | 0.2073 | 1.5 |
| 26 | 3.61 | 25.0 | 0.501 | 0.1960 | 2.2 |
| 27 | 3.73 | 24.9 | 0.537 | 0.1973 | 2.9 |
| 28 | 3.83 | 24.9 | 0.616 | 0.2024 | 4.1 |
| 29 | 3.93 | 24.8 | 0.542 | 0.1904 | 3.6 |
| 30 | 4.01 | 24.8 | 0.516 | 0.1878 | 2.7 |
| 31 | 4.16 | 24.7 | 0.840 | 0.2175 | 10.4 |
| 32 | 4.29 | 24.7 | 0.699 | 0.2174 | 9.3 |
| 33 | 4.38 | 24.6 | 0.537 | 0.2333 | 3.4 |
| 34 | 4.46 | 24.6 | 0.324 | 0.2332 | 1.0 |
| 35 | 4.52 | 24.6 | 0.372 | 0.2235 | 1.4 |
| 36 | 4.60 | 24.5 | 0.386 | 0.2161 | 1.5 |
| 37 | 4.76 | 24.5 | 0.468 | 0.1892 | 2.3 |
| 38 | 4.82 | 24.4 | 0.397 | 0.2145 | 2.1 |
| 39 | 4.94 | 24.4 | 0.284 | 0.2502 | 0.6 |
| 40 | 5.00 | 24.3 | 0.291 | 0.2779 | 0.7 |
| 41 | 5.07 | 24.3 | 0.524 | 0.2409 | 3.0 |
| 42 | 5.13 | 24.3 | 0.560 | 0.2639 | 4.6 |
| 43 | 5.21 | 24.2 | 0.473 | 0.2842 | 1.6 |
| 44 | 5.29 | 24.2 | 0.525 | 0.2974 | 1.7 |
| 45 | 5.47 | 24.1 | 0.733 | 0.2766 | 3.5 |
| 46 | 5.58 | 24.0 | 0.598 | 0.2994 | 2.3 |
| 47 | 5.88 | 23.8 | 0.223 | 0.3216 | 0.3 |
| 48 | 5.94 | 23.8 | 0.237 | 0.3203 | 0.4 |
| 49 | 6.64 | 23.4 | 1.993 | 0.2492 | 27.9 |
| 50 | 6.72 | 23.3 | 2.105 | 0.2438 | 31.9 |
| 51 | 7.67 | 22.7 | 1.030 | 0.2112 | 7.4 |
| 52 | 7.74 | 22.6 | 1.176 | 0.1845 | 14.7 |
| 53 | 8.01 | 22.4 | 1.358 | 0.1576 | 16.9 |
| 54 | 8.03 | 22.4 | 1.309 | 0.1541 | 16.0 |
| 55 | 9.42 | 21.3 | 1.115 | 0.1483 | 11.1 |
| 56 | 9.49 | 21.2 | 1.093 | 0.1468 | 10.7 |
| 57 | 10.47 | 20.4 | 0.072 | 0.1446 | 0.0 |
| 58 | 10.52 | 20.4 | 0.087 | 0.1387 | 0.1 |
| 59 | 10.96 | 20.0 | 0.074 | 0.2138 | 0.0 |
| 60 | 11.05 | 19.9 | 0.146 | 0.2189 | 0.1 |
| 61 | 11.66 | 19.3 | 0.266 | 0.0535 | 1.8 |
| 62 | 11.74 | 19.3 | 0.212 | 0.0844 | 0.8 |
| 63 | 11.98 | 19.1 | 0.106 | 0.0326 | 0.4 |
| 64 | 12.07 | 19.0 | 0.140 | 0.0361 | 0.6 |
| 65 | 12.25 | 18.8 | 0.036 | 0.1338 | 0.0 |
| 66 | 12.29 | 18.8 | 0.061 | 0.0854 | 0.1 |
| 67 | 13.76 | 17.4 | 1.622 | 0.1698 | 23.3 |
| 68 | 13.79 | 17.4 | 1.648 | 0.1742 | 25.0 |
| 69 | 14.16 | 17.0 | 1.127 | 0.1628 | 9.4 |
| 70 | 14.23 | 16.9 | 1.118 | 0.1459 | 10.0 |
| 71 | 14.73 | 16.5 | 1.713 | 0.2132 | 14.5 |
| 72 | 14.84 | 16.4 | 1.706 | 0.2110 | 16.2 |
| 73 | 16.82 | 14.5 | 0.904 | 0.3086 | 2.6 |
| 74 | 16.85 | 14.5 | 0.848 | 0.3116 | 2.4 |
| 75 | 17.70 | 13.7 | 0.302 | 0.2436 | 0.3 |
| 76 | 17.89 | 13.5 | 0.367 | 0.2729 | 0.4 |
| 77 | 18.68 | 12.8 | 0.353 | 0.3606 | 0.3 |
| 78 | 18.70 | 12.8 | 0.379 | 0.3607 | 0.3 |
| 79 | 20.58 | 11.1 | 0.690 | 0.1942 | 1.8 |
| 80 | 20.92 | 10.9 | 1.094 | 0.1736 | 4.7 |
| 81 | 21.33 | 10.5 | 1.167 | 0.1982 | 5.2 |
| 82 | 21.52 | 10.4 | 1.444 | 0.2435 | 6.7 |
| 83 | 25.78 | 7.3 | 0.064 | 0.1893 | 0.0 |
| 84 | 25.80 | 7.3 | 0.061 | 0.1872 | 0.0 |
| 85 | 26.65 | 6.8 | 0.438 | 0.0557 | 1.8 |
| 86 | 26.85 | 6.6 | 0.605 | 0.0669 | 4.1 |
| 87 | 27.17 | 6.4 | 0.533 | 0.0484 | 2.8 |
| 88 | 27.35 | 6.3 | 0.348 | 0.0705 | 0.8 |
| 89 | 27.51 | 6.2 | 0.293 | 0.0925 | 0.7 |
| 90 | 27.66 | 6.2 | 0.314 | 0.1060 | 0.4 |

The heat capacity comes to 1.85 MJ/(m³ K), and the last column to 0.832 W/(m K). The mean mode moves at 0.70 km/s and has a width of 0.19 THz, against a mean spacing between branches of 27.79/90 = 0.31 THz. Weighted by the particle conductivity, the median speed is 2.01 km/s, the median lifetime 1.6 ps and the median mean free path 3.1 nm.

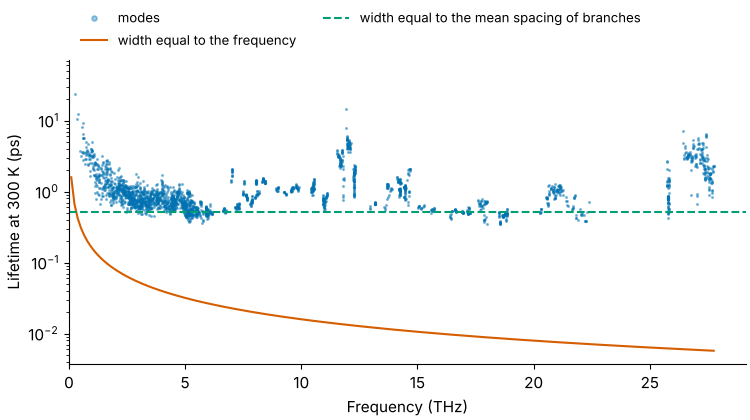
The lifetimes at 300 K of 2,500 modes of S6, picked at random from the mesh's distinct wave vectors. Modes below the dashed line overlap their neighbours, as do some above it where branches crowd. Below the solid line a mode would hardly oscillate, and none of those drawn lies there.

#### The conductivity

Conductivities are in W/(m K). x, y and z are the Cartesian axes in which the conventional cell's unit vectors are a = (−1.000, 0.000, 0.000), b = (0.005, −1.000, −0.001), c = (−0.020, −0.213, 0.977).

| T (K) | xx | yy | zz | yz | xz | xy | Mean as particles | Mean between branches | Mean in total | Width ÷ frequency, capped at 100%, mean by heat capacity |
| --- | --- | --- | --- | --- | --- | --- | --- | --- | --- | --- |
| 50 | 8.756 | 1.529 | 1.489 | −0.455 | −0.173 | 0.050 | 3.840 | 0.085 | 3.925 | 0.9% |
| 100 | 4.912 | 0.728 | 0.692 | −0.189 | −0.063 | 0.013 | 1.910 | 0.200 | 2.111 | 1.8% |
| 150 | 3.922 | 0.541 | 0.510 | −0.129 | −0.040 | 0.007 | 1.399 | 0.259 | 1.658 | 2.6% |
| 200 | 3.381 | 0.463 | 0.432 | −0.103 | −0.030 | 0.005 | 1.133 | 0.293 | 1.425 | 3.2% |
| 300 | 2.723 | 0.399 | 0.365 | −0.080 | −0.022 | 0.007 | 0.832 | 0.331 | 1.162 | 4.4% |
| 400 | 2.318 | 0.373 | 0.338 | −0.070 | −0.018 | 0.009 | 0.659 | 0.351 | 1.010 | 5.6% |
| 500 | 2.040 | 0.359 | 0.324 | −0.065 | −0.017 | 0.011 | 0.545 | 0.363 | 0.908 | 6.8% |
| 600 | 1.837 | 0.350 | 0.317 | −0.063 | −0.015 | 0.012 | 0.465 | 0.370 | 0.835 | 8.0% |
| 750 | 1.614 | 0.342 | 0.313 | −0.061 | −0.014 | 0.012 | 0.380 | 0.376 | 0.757 | 9.9% |
| 900 | 1.454 | 0.338 | 0.313 | −0.061 | −0.014 | 0.012 | 0.321 | 0.380 | 0.702 | 11.7% |

At 300 K the principal values are 0.300, 0.464 and 2.72, and the terms between branches give 28% of the mean. From 300 to 600 K the mean goes as T to the power −0.48, where particles with a classical heat capacity would give −1. The value at 50 K hangs on few modes, and is the least sure.

With the heat capacity C, the mean conductivity gives the diffusivity κ/C, which sets how fast a change of temperature spreads, and the effusivity √(κC), which sets how much heat a surface takes up.

| T (K) | κ (W/(m K)) | C (MJ/(m³ K)) | Diffusivity (mm²/s) | Effusivity (W √s/(m² K)) |
| --- | --- | --- | --- | --- |
| 100 | 2.11 | 1.08 | 1.96 | 1510 |
| 300 | 1.16 | 1.85 | 0.629 | 1470 |
| 600 | 0.835 | 2.15 | 0.388 | 1340 |

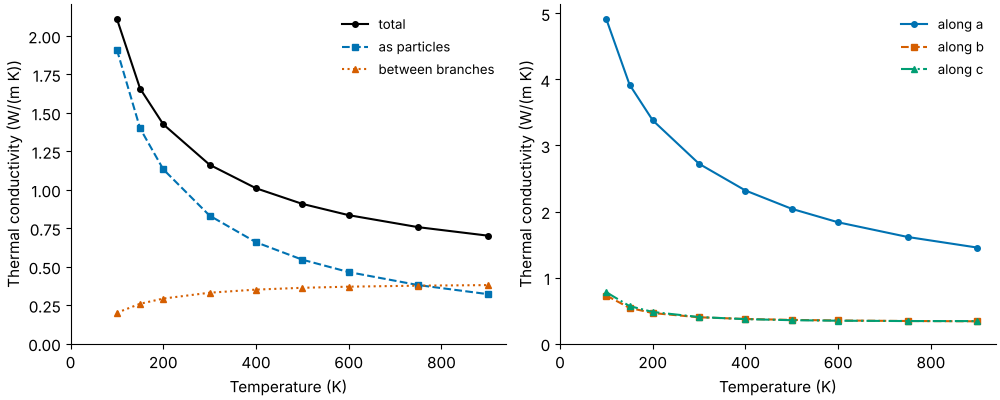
The lattice's thermal conductivity of S6, from the first run (on a mesh, with Lorentzian lines), as the mean over directions with its two parts (left), and in total along the conventional cell's axes (right).

#### Which phonons carry it

| Frequency (THz) | Particle conductivity at 300 K (mW/(m K)) |
| --- | --- |
| 0.00 to 1.39 | 158.8 |
| 1.39 to 2.78 | 290.5 |
| 2.78 to 4.17 | 60.0 |
| 4.17 to 5.56 | 43.2 |
| 5.56 to 6.95 | 29.5 |
| 6.95 to 8.34 | 87.8 |
| 8.34 to 9.73 | 22.3 |
| 9.73 to 11.12 | 2.0 |
| 11.12 to 12.51 | 3.6 |
| 12.51 to 13.90 | 41.6 |
| 13.90 to 15.29 | 54.3 |
| 15.29 to 16.68 | 5.0 |
| 16.68 to 18.07 | 3.3 |
| 18.07 to 19.46 | 0.6 |
| 19.46 to 20.85 | 2.9 |
| 20.85 to 22.24 | 15.4 |
| 22.24 to 23.63 | 0.0 |
| 23.63 to 25.02 | 0.0 |
| 25.02 to 26.41 | 0.0 |
| 26.41 to 27.80 | 10.6 |

| Mean free path up to (nm) | Share of the particle conductivity |
| --- | --- |
| 0.24 | 0.7% |
| 0.48 | 3.3% |
| 0.96 | 10.5% |
| 1.9 | 34.0% |
| 3.9 | 58.2% |
| 7.7 | 71.6% |
| 15 | 87.9% |
| 31 | 99.3% |

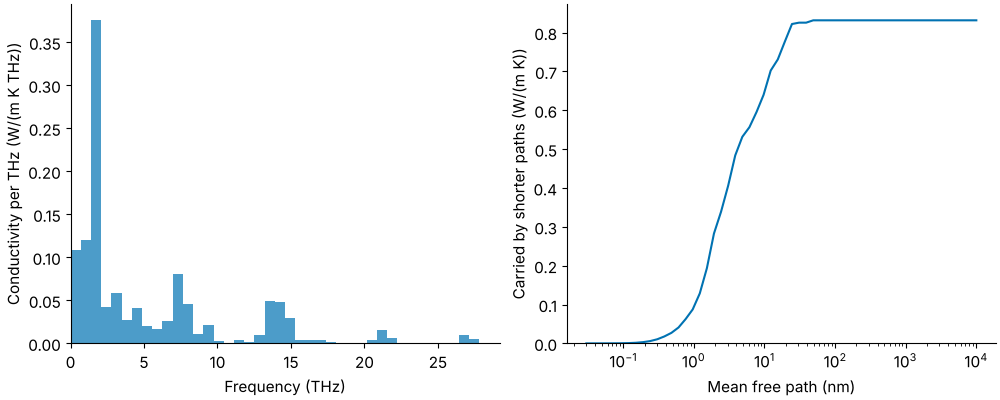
Which phonons of S6 carry the particle part of the conductivity at 300 K, by frequency (left) and accumulated over mean free path (right). Half of it comes from under 2.0 THz, and half from paths shorter than 3.1 nm.

Walls a distance L apart add a rate of about v/L to each mode. This is the mean conductivity with them, taking the terms between branches as unchanged, beside that of an isotopically pure crystal.

| T (K) | Large crystal | L = 10 nm | L = 30 nm | L = 100 nm | L = 1,000 nm | No isotopes |
| --- | --- | --- | --- | --- | --- | --- |
| 100 | 2.11 | 0.979 | 1.38 | 1.76 | 2.06 | 2.13 |
| 300 | 1.16 | 0.912 | 1.04 | 1.12 | 1.16 | 1.19 |
| 600 | 0.835 | 0.749 | 0.798 | 0.822 | 0.833 | 0.852 |

#### Convergence

At 300 K, as means over directions in W/(m K):

| Run | Wave vectors | Range of the constants (Å) | As particles | Between branches | Total |
| --- | --- | --- | --- | --- | --- |
| Main | 180 | 5.61 | 0.832 | 0.331 | 1.162 |
| Coarser mesh | 72 | 5.61 | 0.630 | 0.340 | 0.970 |
| Coarser mesh and shorter range | 72 | 4.60 | 0.659 | 0.338 | 0.997 |

The runs' differences give an error bar on the mean at 300 K. Where the finer mesh gives more, what a mesh misses is taken to go as its spacing.

| Source | Arithmetic | Change (W/(m K)) |
| --- | --- | --- |
| Mesh, carried on to an endless one | (1.162 − 0.970)/(∛(180/72) − 1) | 0.538 |
| Range of the constants | 0.997 − 0.970 | 0.027 |

The root of the sum of their squares is 0.539 W/(m K).

A finite mesh misses the longest sound waves, and relaxation times treat collisions that keep the crystal momentum as if they resisted the flow. Both tend to make the value too low, and leaving out four-phonon scattering and defects makes it too high.

### The polymorph's values

At 300 K the mean is 1.2 ± 0.5 W/(m K). That bar is the mean's alone, and covers the mesh and the range of the third-order constants, but those constants weren't tested against DFT for S6. It doesn't cover the harmonic supercell's size, four-phonon scattering, the shift of frequencies with temperature or defects, which may matter more.

At 300 K S6 conducts 2.72, 0.398 and 0.402 W/(m K) along its conventional axes a, b and c. Half of its particle part comes from mean free paths under 3.1 nm, and grains of 30 nm would bring the mean down to 1.04 W/(m K).

In S6 a coarser mesh changes the value at 300 K by −17%, so it isn't converged to better than that. This is the lattice's part alone. If it is a metal, as in the DFT that relaxed it, the electrons carry heat too and scatter the phonons, and both are left out. The potential has no spins, so magnetic order, its heat capacity and its coupling to the lattice are left out. In S6 43% of the rms force at 600 K isn't harmonic, so its values at that temperature and above are rough. For K in S6 41% of the rms force isn't harmonic at 300 K, so that element's motion is rough from there. No separate long-range electric term is added to the phonons, so the splitting of longitudinal from transverse optical modes is missing at Γ and rough near it. The values are for a perfect crystal, and assume that the phase survives at each temperature.



## Inelastic neutron scattering of polymorph S6

The phonons here are calculated in the learned interatomic potential that was used for the structure search.

A neutron that creates a phonon loses that phonon's energy, so the scattering at each momentum transfer Q maps the spectrum. For one mode of angular frequency ω and eigenvector e, the strength is |Σ b·exp(−Q·U·Q/2)·(Q·e)/√m|²·(n + 1)·ħ/(2ω). Σ runs over the primitive cell's N atoms, b is the natural element's coherent scattering length in pymatgen's table, U the atom's mean square displacement, m its mass and n the mode's occupation. The dynamical matrix is taken at Q with the atoms' positions in its phases, so e already holds the phase factor through which the atoms interfere. S(Q, E) is the sum of the strengths in an energy bin, averaged over the directions of Q, and divided by N and by the bin's width. Modes under 0.1 THz are left out.

### Polymorph S6

The phonons are the learned potential's, from a supercell of 2460 atoms. In each of 40 shells of Q, 0.25 1/Å thick, 100 vectors were drawn at random. The table gives S(Q, E) in thousandths of fm² per meV and atom, averaged over ranges of Q in 1/Å. Empty rows are skipped. Below the optical modes the scattering comes from few of the vectors, and is the least sure. Warming fills the low modes, but its thermal factor also weakens every one-phonon line, so the warm spectrum can lie under the cold one at high energies.

| Energy (meV) | 20 K, Q 0 to 2 | 20 K, Q 2 to 4 | 20 K, Q 4 to 6 | 20 K, Q 6 to 8 | 20 K, Q 8 to 10 | 300 K, Q 2 to 10 |
| --- | --- | --- | --- | --- | --- | --- |
| 0.0 to 2.6 | 4.0 | 23.3 | 68.4 | 143.3 | 220.5 | 528.3 |
| 2.6 to 5.2 | 7.3 | 45.9 | 128.5 | 234.2 | 353.8 | 553.2 |
| 5.2 to 7.8 | 5.5 | 43.9 | 121.1 | 205.3 | 292.4 | 288.9 |
| 7.8 to 10.4 | 4.9 | 40.6 | 115.5 | 174.1 | 264.7 | 188.8 |
| 10.4 to 13.0 | 5.2 | 47.1 | 121.6 | 199.5 | 275.4 | 162.9 |
| 13.0 to 15.6 | 3.7 | 32.5 | 85.1 | 133.1 | 191.8 | 102.1 |
| 15.6 to 18.2 | 2.4 | 19.1 | 48.6 | 80.5 | 119.5 | 57.5 |
| 18.2 to 20.8 | 3.1 | 22.6 | 55.8 | 101.6 | 139.2 | 61.7 |
| 20.8 to 23.4 | 2.7 | 18.1 | 47.0 | 83.0 | 108.8 | 46.0 |
| 23.4 to 26.0 | 1.7 | 10.1 | 25.8 | 48.6 | 68.3 | 23.8 |
| 26.0 to 28.6 | 0.3 | 2.6 | 6.6 | 8.8 | 19.4 | 5.9 |
| 28.6 to 31.2 | 0.8 | 7.1 | 15.2 | 31.9 | 37.3 | 15.7 |
| 31.2 to 33.8 | 1.1 | 9.6 | 26.1 | 40.6 | 56.4 | 21.1 |
| 33.8 to 36.4 | 0.2 | 1.4 | 3.6 | 8.0 | 10.5 | 4.7 |
| 36.4 to 39.0 | 0.4 | 4.0 | 9.1 | 17.4 | 17.2 | 6.7 |
| 39.0 to 41.6 | 0.7 | 5.1 | 10.1 | 17.9 | 27.4 | 7.7 |
| 41.6 to 44.2 | 1.3 | 7.1 | 17.9 | 29.9 | 42.0 | 8.6 |
| 44.2 to 46.8 | 1.3 | 6.8 | 16.7 | 29.9 | 38.2 | 8.9 |
| 46.8 to 49.4 | 1.0 | 5.4 | 13.6 | 23.7 | 31.1 | 7.4 |
| 49.4 to 52.0 | 1.9 | 10.5 | 26.2 | 45.7 | 63.1 | 14.5 |
| 52.0 to 54.6 | 0.0 | 1.3 | 4.1 | 6.7 | 10.2 | 3.8 |
| 54.6 to 57.2 | 0.1 | 2.6 | 6.7 | 14.1 | 17.5 | 6.7 |
| 57.2 to 59.8 | 0.6 | 7.2 | 17.0 | 31.0 | 44.0 | 16.1 |
| 59.8 to 62.4 | 0.5 | 4.1 | 11.3 | 18.6 | 26.6 | 9.9 |
| 62.4 to 65.0 | 0.1 | 1.6 | 4.1 | 7.0 | 10.7 | 3.7 |
| 65.0 to 67.6 | 0.0 | 0.3 | 0.7 | 1.0 | 1.2 | 0.5 |
| 67.6 to 70.2 | 0.5 | 3.0 | 7.0 | 10.6 | 17.0 | 6.0 |
| 70.2 to 72.8 | 0.6 | 1.6 | 4.6 | 7.6 | 12.9 | 4.2 |
| 72.8 to 75.4 | 1.1 | 3.9 | 11.4 | 18.7 | 34.2 | 10.1 |
| 75.4 to 78.0 | 0.9 | 3.8 | 10.1 | 17.9 | 26.8 | 9.4 |
| 78.0 to 80.6 | 0.1 | 0.3 | 0.9 | 1.3 | 2.0 | 0.8 |
| 83.2 to 85.8 | 0.3 | 2.0 | 5.6 | 8.8 | 15.8 | 4.5 |
| 85.8 to 88.4 | 0.7 | 3.7 | 8.8 | 16.2 | 25.2 | 7.5 |
| 88.4 to 91.0 | 0.2 | 1.3 | 3.4 | 5.7 | 10.6 | 2.9 |
| 91.0 to 93.6 | 0.1 | 0.4 | 1.2 | 1.8 | 3.7 | 1.0 |
| 103.9 to 106.5 | 0.1 | 0.3 | 0.8 | 1.7 | 2.4 | 0.5 |
| 106.5 to 109.1 | 0.8 | 2.6 | 6.0 | 11.7 | 16.4 | 3.5 |
| 109.1 to 111.7 | 0.2 | 2.4 | 5.2 | 9.9 | 12.4 | 3.0 |
| 111.7 to 114.3 | 0.4 | 4.3 | 8.6 | 17.1 | 21.3 | 5.0 |
| 114.3 to 116.9 | 0.1 | 0.7 | 1.3 | 2.8 | 3.6 | 0.8 |

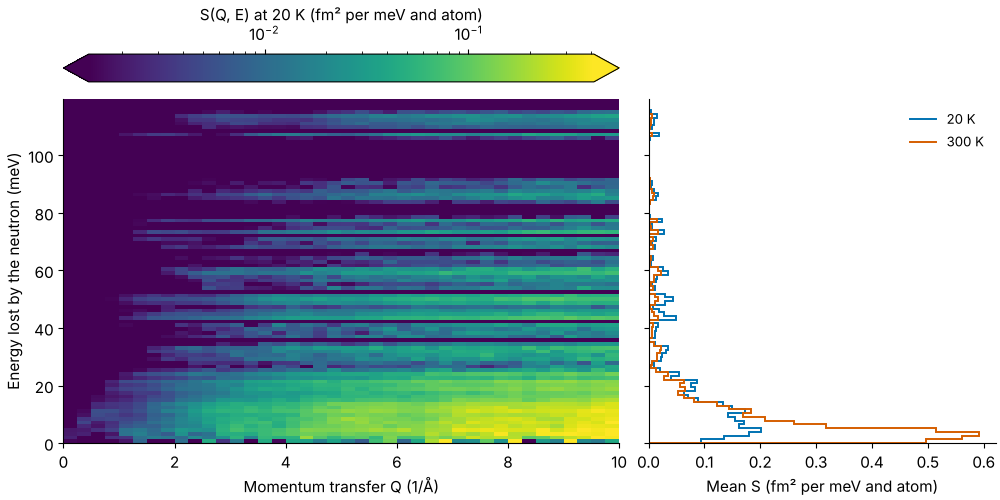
The coherent one-phonon scattering by a powder of S6 at 20 K (left, on a logarithmic scale), and its mean over Q from 2 to 10 1/Å at two temperatures (right). The speckle comes from sampling 100 vectors in each shell of Q.

These are the peaks of the mean spectrum at 20 K. A peak is a bin, 1.30 meV wide, that stands over three combined standard errors above the dip between it and any higher one. The search starts after the first bin that lies wholly above 0.1 THz, and at most the ten highest are listed.

| Energy (meV) | THz | S (fm² per meV and atom) | Standard error of S over ten batches of directions |
| --- | --- | --- | --- |
| 4.5 | 1.10 | 0.2022 | ±0.0065 |
| 11.0 | 2.67 | 0.1727 | ±0.0032 |
| 18.8 | 4.56 | 0.0840 | ±0.0015 |
| 21.4 | 5.18 | 0.0873 | ±0.0017 |
| 24.0 | 5.81 | 0.0549 | ±0.0019 |
| 33.1 | 8.01 | 0.0357 | ±0.0013 |
| 43.5 | 10.52 | 0.0484 | ±0.0013 |
| 50.0 | 12.10 | 0.0438 | ±0.0007 |
| 59.1 | 14.30 | 0.0350 | ±0.0012 |
| 73.4 | 17.75 | 0.0277 | ±0.0007 |

### Limits

As a test, six supercells were drawn from the harmonic phonons' own distribution of displacements, with zero-point motion. This is the rms force that the harmonic constants miss in them, as a share of the whole, at the first of 100, 300 and 600 K where it passes 40%. The test's supercell is smaller than the phonons', and has harmonic constants of its own. A large share need not shift an element's mean frequency much.

| T (K) | All atoms of S6 | O | K | Cr | Ir |
| --- | --- | --- | --- | --- | --- |
| 300 | 30% | 35% | 41% | 25% | 21% |
| 600 | 43% | 49% | 64% | 31% | 28% |

The bars cover the sampling alone. Incoherent scattering, absorption, scattering by several phonons and the modes' widths are left out, as is which Q and E an instrument can reach. In S6 43% of the rms force at 600 K isn't harmonic, so its values at that temperature and above are rough. For K in S6 41% of the rms force isn't harmonic at 300 K, so that element's motion is rough from there. No separate long-range electric term is added to the phonons, so the splitting of longitudinal from transverse optical modes is missing at Γ and rough near it. Neutrons are strongly absorbed by natural Ir, and that absorption is left out. The potential has no spins, and magnetic scattering is left out.

## Powder patterns and thermal motion of polymorph S6

DFT here is VASP in r²SCAN+rVV10.

The phonons here are calculated in the learned interatomic potential that was used for the structure search.

A powder pattern is how a laboratory would recognise the phase. The lines' places follow from the cell by Bragg's law, λ = 2d sin θ, and their strengths from the structure factor F = Σ f·exp(−2π² g·U·g)·exp(2πi g·r), summed over the atoms. Here g is the reciprocal vector of length 1/d, r an atom's place, U its tensor of mean square displacements, and f its scattering strength. For X-rays f starts at the atomic number and falls with sin θ/λ, and for neutrons it's a fixed length, which doesn't grow with the atomic number. Both come from standard tables for neutral, natural atoms. The wavelength is set to λ = 1.5406 Å (copper Kα₁) throughout.

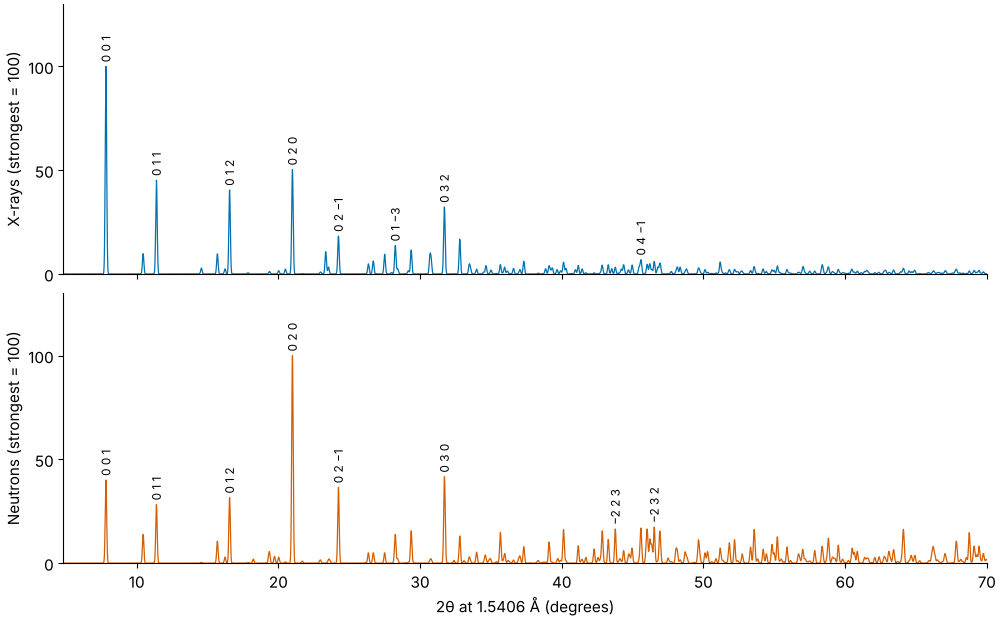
The calculated powder pattern of S6, for X-rays (top) and neutrons (bottom). Lines are given a full width of 0.12°, and some strong peaks are labelled, in the conventional cell of S6, by the reflection that adds the most at their top.

### Polymorph S6

DFT's static cell, in P-1, has a = 5.438, b = 8.607 and c = 11.567 Å, with α = 75.4°, β = 88.5° and γ = 89.9°. The thermal strain comes from the learned potential's phonons in twelve strained cells. To first order it is the elastic compliance times Σ E·γ/V, where E is a mode's energy with its zero-point part, γ its Grüneisen tensor and V the volume. At 300 K that gives 0.37%, 1.46% and 0.78% along a, b and c. The cell then has a = 5.458, b = 8.732 and c = 11.658 Å, with α = 75.5°, β = 88.5° and γ = 89.8°, which is 2.7% larger in volume. The fractional coordinates are left as DFT's.

#### Thermal motion

An atom of mass m has U = Σ E·e·e*/(m·ω²), averaged over the mesh's wave vectors and summed over the branches, where E is a mode's energy with its zero-point part and e the atom's part of its eigenvector. These come from the learned potential's harmonic phonons, on a mesh of 12×8×6. A finite mesh misses a little of the longest waves' motion. At 300 K the distinct sites have the following, in Å², with B = 8π²U for the mean.

| Element and Wyckoff letter | x | y | z | Least U | Middle | Greatest | Mean U | B |
| --- | --- | --- | --- | --- | --- | --- | --- | --- |
| O i | 0.5076 | 0.1480 | 0.2937 | 0.0081 | 0.0119 | 0.0348 | 0.0183 | 1.44 |
| O i | 0.0126 | 0.1619 | 0.3134 | 0.0070 | 0.0123 | 0.0304 | 0.0166 | 1.31 |
| O i | 0.2753 | 0.1546 | 0.0424 | 0.0176 | 0.0253 | 0.0365 | 0.0264 | 2.09 |
| O i | 0.2129 | 0.1875 | 0.8070 | 0.0151 | 0.0284 | 0.0602 | 0.0346 | 2.73 |
| O i | 0.3632 | 0.7249 | 0.1152 | 0.0172 | 0.0266 | 0.0339 | 0.0259 | 2.05 |
| O i | 0.9977 | 0.2557 | 0.5004 | 0.0070 | 0.0123 | 0.0334 | 0.0176 | 1.39 |
| O i | 0.5077 | 0.2626 | 0.5237 | 0.0082 | 0.0120 | 0.0339 | 0.0180 | 1.42 |
| O i | 0.7633 | 0.5496 | 0.1046 | 0.0196 | 0.0381 | 0.0402 | 0.0326 | 2.57 |
| K i | 0.2184 | 0.8683 | 0.8917 | 0.0166 | 0.0199 | 0.0292 | 0.0219 | 1.73 |
| K i | 0.7802 | 0.5645 | 0.3825 | 0.0160 | 0.0205 | 0.0257 | 0.0207 | 1.64 |
| K i | 0.7605 | 0.5809 | 0.8573 | 0.0206 | 0.0220 | 0.0357 | 0.0261 | 2.06 |
| K i | 0.2419 | 0.8933 | 0.2809 | 0.0182 | 0.0247 | 0.0285 | 0.0238 | 1.88 |
| Cr i | 0.6632 | 0.7336 | 0.0930 | 0.0148 | 0.0181 | 0.0201 | 0.0177 | 1.39 |
| Ir i | 0.2835 | 0.2068 | 0.4103 | 0.0050 | 0.0111 | 0.0189 | 0.0117 | 0.92 |
| Ir i | 0.7280 | 0.2011 | 0.4079 | 0.0050 | 0.0107 | 0.0188 | 0.0115 | 0.91 |

| T (K) | Mean U of O | Mean U of K | Mean U of Cr | Mean U of Ir |
| --- | --- | --- | --- | --- |
| 0 | 0.0048 | 0.0041 | 0.0024 | 0.0011 |
| 100 | 0.0094 | 0.0086 | 0.0064 | 0.0040 |
| 200 | 0.0164 | 0.0157 | 0.0120 | 0.0078 |
| 300 | 0.0238 | 0.0231 | 0.0177 | 0.0116 |
| 400 | 0.0312 | 0.0307 | 0.0234 | 0.0154 |
| 600 | 0.0464 | 0.0458 | 0.0350 | 0.0231 |
| 900 | 0.0692 | 0.0685 | 0.0524 | 0.0346 |

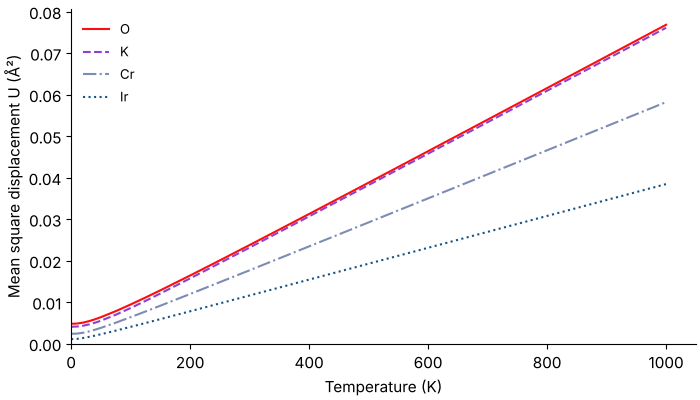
The harmonic mean square displacement along one direction in S6, averaged over directions and over each element's atoms. What remains at 0 K is zero-point motion.

#### The strongest X-ray line, worked through

For 0 0 1, d = 11.2843 Å, so 2θ = 7.83° and sin θ/λ = 0.0443 per Å. Each element's sum is over its atoms in the calculated cell of 30, and holds their phases and thermal factors.

| Element | f (electrons) | Sum, real part | Imaginary part |
| --- | --- | --- | --- |
| O | 7.84 | 0.408 | 0.000 |
| K | 18.36 | 0.936 | 0.000 |
| Cr | 23.47 | 1.664 | 0.000 |
| Ir | 76.07 | −3.357 | 0.000 |

Adding f times each sum gives |F| = 196.0 electrons. The line's strength is |F|² times the number of equivalent reflections, 2, times the Lorentz and polarisation factor (1 + cos²2θ)/(sin²θ·cos θ) = 426.2. Neutrons have the same form without the factor 1 + cos²2θ.

#### Lines

From 2θ = 3.1° to 70°, 246 distinct reflections reach 1% of the strongest for X-rays or for neutrons. These are the 150 strongest. Reflections that overlap are listed apart.

| h k l | d (Å) | 2θ (°) | Equivalents | X-ray F (electrons) | X-ray strength (strongest = 100) | Neutron F (fm) | Neutron strength (strongest = 100) |
| --- | --- | --- | --- | --- | --- | --- | --- |
| 0 0 1 | 11.2843 | 7.83 | 2 | 196.0 | 100.0 | 23.7 | 68.4 |
| 0 1 0 | 8.4547 | 10.45 | 2 | 82.0 | 9.8 | 18.6 | 23.6 |
| 0 1 1 | 7.7601 | 11.39 | 2 | 192.3 | 45.2 | 29.0 | 48.3 |
| 0 1 −1 | 6.0769 | 14.56 | 2 | 62.0 | 2.9 | 4.5 | 0.7 |
| 0 0 2 | 5.6421 | 15.69 | 2 | 123.2 | 9.7 | 24.3 | 18.1 |
| 1 0 0 | 5.4562 | 16.23 | 2 | 63.9 | 2.4 | 13.2 | 5.0 |
| 0 1 2 | 5.3506 | 16.55 | 2 | 266.0 | 40.4 | 44.3 | 53.9 |
| 1 0 −1 | 4.8611 | 18.24 | 2 | 1.1 | 0.0 | 12.1 | 3.3 |
| 1 −1 0 | 4.5914 | 19.32 | 2 | 23.4 | 0.2 | 14.2 | 4.1 |
| 1 1 0 | 4.5775 | 19.38 | 2 | 51.0 | 1.1 | 18.7 | 7.0 |
| 1 1 1 | 4.4962 | 19.73 | 2 | 12.7 | 0.1 | 16.8 | 5.5 |
| −1 1 1 | 4.4312 | 20.02 | 2 | 64.1 | 1.6 | 16.1 | 4.9 |
| 0 1 −2 | 4.2305 | 20.98 | 2 | 252.3 | 22.3 | 64.9 | 72.8 |
| 0 2 0 | 4.2274 | 21.00 | 2 | 285.4 | 28.5 | 76.0 | 100.0 |
| 0 1 3 | 3.8081 | 23.34 | 2 | 195.3 | 10.7 | 3.0 | 0.1 |
| −1 1 2 | 3.7763 | 23.54 | 2 | 109.0 | 3.3 | 14.8 | 3.0 |
| 0 2 −1 | 3.6690 | 24.24 | 2 | 265.2 | 18.3 | 69.0 | 62.4 |
| 1 −1 2 | 3.3792 | 26.35 | 2 | 148.1 | 4.8 | 23.3 | 6.1 |
| 1 2 0 | 3.3364 | 26.70 | 2 | 171.0 | 6.2 | 28.1 | 8.6 |
| 0 2 3 | 3.2407 | 27.50 | 2 | 218.5 | 9.5 | 28.8 | 8.5 |
| 1 1 3 | 3.1612 | 28.21 | 2 | 27.7 | 0.1 | 19.9 | 3.9 |
| 0 1 −3 | 3.1563 | 28.25 | 2 | 268.7 | 13.6 | 46.2 | 20.8 |
| 0 2 −2 | 3.0384 | 29.37 | 2 | 257.8 | 11.5 | 54.1 | 26.6 |
| 0 3 1 | 2.9105 | 30.69 | 2 | 224.9 | 8.0 | 15.8 | 2.1 |
| 0 1 4 | 2.9026 | 30.78 | 2 | 199.3 | 6.2 | 19.0 | 3.0 |
| 0 0 4 | 2.8211 | 31.69 | 2 | 239.1 | 8.4 | 34.0 | 9.1 |
| 0 3 2 | 2.8183 | 31.72 | 2 | 314.2 | 14.5 | 42.1 | 13.9 |
| 0 3 0 | 2.8182 | 31.72 | 2 | 268.6 | 10.6 | 79.1 | 49.1 |
| 2 0 0 | 2.7281 | 32.80 | 2 | 350.6 | 16.8 | 55.0 | 22.4 |
| 0 2 4 | 2.6753 | 33.47 | 2 | 180.9 | 4.3 | 23.8 | 4.0 |
| 2 0 −1 | 2.6355 | 33.99 | 2 | 116.4 | 1.7 | 36.2 | 9.1 |
| 1 1 4 | 2.5912 | 34.59 | 2 | 47.2 | 0.3 | 28.2 | 5.3 |
| −1 3 1 | 2.5643 | 34.96 | 2 | 22.5 | 0.1 | 23.3 | 3.6 |
| 0 2 −3 | 2.5153 | 35.67 | 2 | 196.5 | 4.4 | 62.2 | 24.4 |
| 0 1 −4 | 2.4954 | 35.96 | 2 | 162.7 | 3.0 | 20.0 | 2.5 |
| −1 3 2 | 2.4937 | 35.99 | 2 | 57.0 | 0.4 | 29.4 | 5.4 |
| 2 0 −2 | 2.4305 | 36.95 | 2 | 57.1 | 0.3 | 22.2 | 2.9 |
| 1 2 4 | 2.4247 | 37.05 | 2 | 140.4 | 2.1 | 30.0 | 5.3 |
| −2 1 2 | 2.4077 | 37.32 | 2 | 243.6 | 6.1 | 48.3 | 13.6 |
| 0 3 −2 | 2.3018 | 39.10 | 2 | 185.4 | 3.2 | 53.6 | 15.4 |
| 2 2 0 | 2.2888 | 39.33 | 2 | 176.0 | 2.8 | 7.8 | 0.3 |
| 1 2 −3 | 2.2671 | 39.73 | 2 | 27.4 | 0.1 | 25.0 | 3.2 |
| 2 1 3 | 2.2453 | 40.13 | 2 | 243.2 | 5.2 | 72.1 | 26.6 |
| −2 1 3 | 2.1912 | 41.16 | 2 | 223.6 | 4.1 | 54.1 | 14.3 |
| 1 1 5 | 2.1642 | 41.70 | 2 | 55.4 | 0.2 | 30.7 | 4.5 |
| 1 3 4 | 2.1357 | 42.28 | 2 | 84.5 | 0.6 | 50.0 | 11.6 |
| −1 1 5 | 2.1226 | 42.56 | 2 | 38.8 | 0.1 | 31.6 | 4.6 |
| 2 2 3 | 2.1086 | 42.85 | 2 | 232.2 | 4.1 | 72.9 | 24.1 |
| −1 3 4 | 2.1064 | 42.90 | 2 | 32.0 | 0.1 | 25.5 | 2.9 |
| 2 −1 3 | 2.0887 | 43.28 | 2 | 244.4 | 4.4 | 65.2 | 19.0 |
| −2 2 3 | 2.0661 | 43.78 | 2 | 212.0 | 3.2 | 79.0 | 27.3 |
| −1 2 5 | 2.0515 | 44.11 | 2 | 65.3 | 0.3 | 28.3 | 3.5 |
| 2 1 −3 | 2.0401 | 44.37 | 2 | 252.3 | 4.5 | 49.1 | 10.3 |
| 0 3 −3 | 2.0256 | 44.70 | 2 | 135.1 | 1.3 | 34.0 | 4.9 |
| −1 4 1 | 2.0218 | 44.79 | 2 | 55.8 | 0.2 | 34.7 | 5.1 |
| 2 1 4 | 2.0148 | 44.96 | 2 | 208.8 | 3.0 | 52.8 | 11.7 |
| 2 3 1 | 1.9939 | 45.45 | 2 | 214.9 | 3.1 | 20.9 | 1.8 |
| 0 4 −1 | 1.9896 | 45.56 | 2 | 213.2 | 3.0 | 54.0 | 11.9 |
| 2 0 4 | 1.9880 | 45.59 | 2 | 186.2 | 2.3 | 60.1 | 14.8 |
| −2 3 1 | 1.9869 | 45.62 | 2 | 194.5 | 2.5 | 28.6 | 3.3 |
| 1 −4 0 | 1.9732 | 45.96 | 2 | 91.2 | 0.5 | 50.2 | 10.1 |
| 2 3 2 | 1.9702 | 46.03 | 2 | 261.4 | 4.4 | 72.3 | 21.0 |
| 1 4 0 | 1.9688 | 46.07 | 2 | 16.7 | 0.0 | 32.6 | 4.3 |
| 2 −3 0 | 1.9634 | 46.20 | 2 | 231.7 | 3.4 | 42.0 | 7.0 |
| −2 1 4 | 1.9620 | 46.23 | 2 | 163.8 | 1.7 | 57.4 | 13.1 |
| 1 2 −4 | 1.9578 | 46.34 | 2 | 65.0 | 0.3 | 41.0 | 6.7 |
| 2 3 0 | 1.9569 | 46.36 | 2 | 164.9 | 1.7 | 45.0 | 8.0 |
| −2 3 2 | 1.9503 | 46.53 | 2 | 301.7 | 5.7 | 84.1 | 27.9 |
| 2 0 −4 | 1.9352 | 46.91 | 2 | 246.9 | 3.8 | 74.6 | 21.6 |
| 2 2 4 | 1.9329 | 46.97 | 2 | 196.0 | 2.4 | 46.4 | 8.3 |
| 1 3 5 | 1.9127 | 47.50 | 2 | 22.0 | 0.0 | 32.6 | 4.0 |
| 2 3 3 | 1.8917 | 48.06 | 2 | 132.4 | 1.0 | 52.9 | 10.4 |
| −2 2 4 | 1.8881 | 48.15 | 2 | 224.7 | 2.9 | 48.6 | 8.8 |
| 0 0 6 | 1.8807 | 48.36 | 2 | 237.7 | 3.3 | 27.3 | 2.8 |
| 2 −2 3 | 1.8679 | 48.71 | 2 | 134.0 | 1.0 | 43.4 | 6.9 |
| −2 3 3 | 1.8627 | 48.85 | 2 | 73.5 | 0.3 | 29.4 | 3.1 |
| 0 4 −2 | 1.8345 | 49.66 | 2 | 220.7 | 2.6 | 70.4 | 17.5 |
| 2 2 −3 | 1.8311 | 49.75 | 2 | 148.0 | 1.2 | 37.2 | 4.9 |
| 2 1 −4 | 1.8190 | 50.11 | 2 | 155.7 | 1.3 | 34.3 | 4.1 |
| −1 1 6 | 1.8137 | 50.26 | 2 | 58.7 | 0.2 | 34.8 | 4.2 |
| 1 2 6 | 1.8123 | 50.31 | 2 | 64.0 | 0.2 | 41.8 | 6.0 |
| 1 0 6 | 1.7930 | 50.89 | 2 | 94.5 | 0.5 | 32.8 | 3.6 |
| 0 3 6 | 1.7835 | 51.18 | 2 | 245.6 | 3.1 | 51.3 | 8.8 |
| 0 3 −4 | 1.7834 | 51.18 | 2 | 216.6 | 2.4 | 30.4 | 3.1 |
| −3 1 1 | 1.7647 | 51.76 | 2 | 97.0 | 0.5 | 34.0 | 3.8 |
| 2 0 5 | 1.7624 | 51.83 | 2 | 196.2 | 1.9 | 67.1 | 14.8 |
| 2 2 5 | 1.7511 | 52.19 | 2 | 212.4 | 2.2 | 76.8 | 19.2 |
| 3 1 2 | 1.7344 | 52.74 | 2 | 135.8 | 0.9 | 47.4 | 7.2 |
| 2 0 −5 | 1.7164 | 53.33 | 2 | 184.4 | 1.6 | 60.0 | 11.3 |
| 0 5 3 | 1.7103 | 53.54 | 2 | 57.3 | 0.1 | 32.7 | 3.3 |
| −3 1 2 | 1.7098 | 53.55 | 2 | 182.3 | 1.5 | 40.3 | 5.1 |
| −2 2 5 | 1.7088 | 53.59 | 2 | 204.1 | 1.9 | 76.4 | 18.2 |
| 1 2 −5 | 1.7077 | 53.63 | 2 | 32.2 | 0.0 | 30.0 | 2.8 |
| 2 4 2 | 1.7016 | 53.83 | 2 | 64.7 | 0.2 | 32.5 | 3.3 |
| 0 5 0 | 1.6909 | 54.20 | 2 | 187.2 | 1.6 | 33.3 | 3.4 |
| −2 4 2 | 1.6902 | 54.23 | 2 | 142.7 | 0.9 | 52.2 | 8.3 |
| 3 −1 2 | 1.6843 | 54.43 | 2 | 162.4 | 1.2 | 37.4 | 4.3 |
| 0 4 −3 | 1.6728 | 54.84 | 2 | 196.4 | 1.7 | 67.9 | 13.8 |
| 3 2 0 | 1.6687 | 54.98 | 2 | 200.8 | 1.7 | 52.4 | 8.2 |
| 2 −1 5 | 1.6624 | 55.21 | 2 | 72.4 | 0.2 | 44.7 | 5.9 |
| 2 4 3 | 1.6622 | 55.22 | 2 | 226.4 | 2.2 | 67.3 | 13.4 |
| −2 4 3 | 1.6437 | 55.89 | 2 | 197.1 | 1.6 | 64.2 | 12.0 |
| 2 1 −5 | 1.6224 | 56.69 | 2 | 101.1 | 0.4 | 44.6 | 5.7 |
| 0 5 −1 | 1.6142 | 57.00 | 2 | 200.8 | 1.6 | 61.1 | 10.5 |
| −2 3 5 | 1.6097 | 57.18 | 2 | 101.0 | 0.4 | 34.3 | 3.3 |
| 2 4 4 | 1.5927 | 57.85 | 2 | 163.4 | 1.0 | 50.1 | 6.9 |
| 3 −1 3 | 1.5923 | 57.86 | 2 | 84.4 | 0.3 | 34.2 | 3.2 |
| 0 3 7 | 1.5797 | 58.37 | 2 | 216.7 | 1.8 | 60.0 | 9.8 |
| −2 4 4 | 1.5696 | 58.78 | 2 | 221.1 | 1.8 | 59.8 | 9.6 |
| 2 0 6 | 1.5683 | 58.84 | 2 | 237.5 | 2.1 | 70.5 | 13.4 |
| −2 1 6 | 1.5620 | 59.10 | 2 | 162.3 | 1.0 | 35.8 | 3.4 |
| 3 1 4 | 1.5599 | 59.18 | 2 | 97.3 | 0.3 | 32.6 | 2.8 |
| 1 0 7 | 1.5574 | 59.29 | 2 | 81.1 | 0.2 | 36.6 | 3.6 |
| 0 5 5 | 1.5520 | 59.51 | 2 | 241.8 | 2.1 | 72.9 | 14.0 |
| 3 3 1 | 1.5448 | 59.82 | 2 | 117.5 | 0.5 | 34.7 | 3.1 |
| 2 0 −6 | 1.5293 | 60.49 | 2 | 209.8 | 1.5 | 66.8 | 11.5 |
| 2 −2 5 | 1.5255 | 60.66 | 2 | 124.0 | 0.5 | 51.6 | 6.8 |
| −3 3 2 | 1.5212 | 60.85 | 2 | 111.3 | 0.4 | 43.3 | 4.8 |
| 3 2 4 | 1.5207 | 60.87 | 2 | 159.8 | 0.9 | 43.9 | 4.9 |
| 2 3 6 | 1.5091 | 61.39 | 2 | 174.4 | 1.0 | 34.1 | 2.9 |
| 2 4 5 | 1.5038 | 61.63 | 2 | 154.5 | 0.8 | 38.0 | 3.6 |
| 2 2 −5 | 1.4935 | 62.10 | 2 | 126.6 | 0.5 | 39.3 | 3.8 |
| −1 5 5 | 1.4868 | 62.41 | 2 | 70.5 | 0.2 | 39.1 | 3.8 |
| 2 3 −4 | 1.4799 | 62.73 | 2 | 166.4 | 0.9 | 36.1 | 3.2 |
| −2 4 5 | 1.4786 | 62.79 | 2 | 130.6 | 0.5 | 34.1 | 2.8 |
| 2 5 2 | 1.4727 | 63.08 | 2 | 127.9 | 0.5 | 58.9 | 8.4 |
| −2 5 2 | 1.4662 | 63.39 | 2 | 115.0 | 0.4 | 39.7 | 3.8 |
| 2 5 1 | 1.4657 | 63.41 | 2 | 179.6 | 1.0 | 39.4 | 3.7 |
| −2 5 1 | 1.4648 | 63.46 | 2 | 151.6 | 0.7 | 47.8 | 5.5 |
| 3 1 −4 | 1.4527 | 64.04 | 2 | 134.4 | 0.6 | 48.2 | 5.5 |
| 0 1 8 | 1.4514 | 64.11 | 2 | 246.0 | 1.8 | 94.6 | 21.2 |
| 0 5 6 | 1.4504 | 64.16 | 2 | 172.0 | 0.9 | 49.7 | 5.8 |
| 3 3 4 | 1.4406 | 64.65 | 2 | 85.2 | 0.2 | 45.0 | 4.7 |
| 2 5 0 | 1.4351 | 64.93 | 2 | 165.5 | 0.8 | 47.1 | 5.1 |
| 1 1 8 | 1.4122 | 66.11 | 2 | 66.1 | 0.1 | 42.1 | 4.0 |
| 1 2 8 | 1.4119 | 66.13 | 2 | 76.8 | 0.2 | 36.8 | 3.1 |
| 0 3 8 | 1.4102 | 66.22 | 2 | 187.0 | 1.0 | 69.8 | 11.0 |
| 1 5 6 | 1.4080 | 66.33 | 2 | 109.2 | 0.3 | 46.9 | 5.0 |
| −3 4 1 | 1.3949 | 67.04 | 2 | 74.3 | 0.2 | 44.9 | 4.5 |
| 3 −4 0 | 1.3809 | 67.81 | 2 | 98.7 | 0.3 | 46.0 | 4.6 |
| 2 −2 6 | 1.3804 | 67.84 | 2 | 205.8 | 1.1 | 61.1 | 8.2 |
| 2 −3 5 | 1.3794 | 67.89 | 2 | 174.6 | 0.8 | 55.8 | 6.8 |
| 1 6 4 | 1.3677 | 68.55 | 2 | 76.9 | 0.2 | 44.5 | 4.3 |
| 3 2 −4 | 1.3644 | 68.75 | 2 | 81.5 | 0.2 | 46.7 | 4.7 |
| 4 0 0 | 1.3640 | 68.77 | 2 | 219.9 | 1.3 | 97.6 | 20.4 |
| 4 0 1 | 1.3586 | 69.08 | 2 | 163.3 | 0.7 | 64.0 | 8.7 |
| 2 5 5 | 1.3580 | 69.11 | 2 | 189.1 | 0.9 | 43.4 | 4.0 |
| 2 3 −5 | 1.3549 | 69.30 | 2 | 176.0 | 0.8 | 55.5 | 6.5 |
| 2 2 −6 | 1.3522 | 69.46 | 2 | 216.8 | 1.2 | 80.2 | 13.6 |
| 4 1 1 | 1.3470 | 69.76 | 2 | 132.0 | 0.4 | 46.0 | 4.5 |

### Limits

As a test, six supercells were drawn from the harmonic phonons' own distribution of displacements, with zero-point motion. This is the rms force that the harmonic constants miss in them, as a share of the whole, at the first of 100, 300 and 600 K where it passes 40%. The test's supercell is smaller than the phonons', and has harmonic constants of its own. A large share need not shift an element's mean frequency much.

| T (K) | All atoms of S6 | O | K | Cr | Ir |
| --- | --- | --- | --- | --- | --- |
| 300 | 30% | 35% | 41% | 25% | 21% |
| 600 | 43% | 49% | 64% | 31% | 28% |

Texture, absorption, anomalous scattering and diffuse scattering are left out. The neutron pattern is the nuclei's alone, with no magnetic lines. Neutrons are strongly absorbed by natural Ir, and that absorption is left out. In S6 43% of the rms force at 600 K isn't harmonic, so its values at that temperature and above are rough. For K in S6 41% of the rms force isn't harmonic at 300 K, so that element's motion is rough from there. No separate long-range electric term is added to the phonons, so the splitting of longitudinal from transverse optical modes is missing at Γ and rough near it.



Further known sources of error: the mesh of k-points or wave vectors.

## Local structure and the atoms' vibrations of polymorph S6

The phonons here are calculated in the learned interatomic potential that was used for the structure search.

Total scattering and X-ray absorption fine structure see distances between atoms, blurred by vibration. Neighbours tend to move together, so the blur is less than their separate motions would give. For two atoms joined by the unit vector d, the mean square relative displacement is σ² = d·U₁·d + d·U₂·d − 2⟨(d·u₁)(d·u₂)⟩, where U is an atom's own mean square displacement and the last term is summed over all the phonons with their phases.

### Polymorph S6

The phonons are the learned potential's, from a supercell of 2460 atoms and a mesh of 12×8×6 wave vectors. Distances are those of its static structure, with no thermal expansion.

#### Near contacts

Each row is a set of contacts that symmetry makes equal, in the first shell of its two elements. Two elements are listed if their shortest distance is within 1.25 times the larger of their nearest-neighbour distances. A shell ends at the widest gap in their distances that begins within 1.35 times the shortest. σ² is in Å². The last column is the share of the two atoms' separate motion at 300 K that their moving together removes.

| Pair | Length (Å) | In the primitive cell | σ² at 20 K | σ² at 100 K | σ² at 200 K | σ² at 300 K | σ² at 450 K | σ² at 600 K | Correlation |
| --- | --- | --- | --- | --- | --- | --- | --- | --- | --- |
| K–O | 2.564 | 2 | 0.0048 | 0.0059 | 0.0086 | 0.0117 | 0.0167 | 0.0218 | 61% |
| K–O | 2.599 | 2 | 0.0050 | 0.0060 | 0.0088 | 0.0120 | 0.0171 | 0.0223 | 58% |
| K–O | 2.625 | 2 | 0.0051 | 0.0063 | 0.0095 | 0.0130 | 0.0187 | 0.0245 | 56% |
| K–O | 2.640 | 2 | 0.0060 | 0.0069 | 0.0099 | 0.0135 | 0.0193 | 0.0253 | 74% |
| K–O | 2.700 | 2 | 0.0070 | 0.0084 | 0.0127 | 0.0178 | 0.0257 | 0.0338 | 63% |
| K–O | 2.710 | 2 | 0.0064 | 0.0080 | 0.0122 | 0.0169 | 0.0245 | 0.0322 | 60% |
| K–O | 2.718 | 2 | 0.0069 | 0.0086 | 0.0131 | 0.0182 | 0.0264 | 0.0348 | 69% |
| K–O | 2.744 | 2 | 0.0078 | 0.0100 | 0.0157 | 0.0222 | 0.0323 | 0.0427 | 60% |
| K–O | 2.747 | 2 | 0.0067 | 0.0088 | 0.0138 | 0.0193 | 0.0281 | 0.0370 | 55% |
| K–O | 2.767 | 2 | 0.0069 | 0.0091 | 0.0142 | 0.0200 | 0.0291 | 0.0384 | 57% |
| K–O | 2.775 | 2 | 0.0062 | 0.0088 | 0.0142 | 0.0201 | 0.0292 | 0.0386 | 38% |
| K–O | 2.786 | 2 | 0.0077 | 0.0100 | 0.0159 | 0.0225 | 0.0328 | 0.0432 | 53% |
| K–O | 2.790 | 2 | 0.0075 | 0.0098 | 0.0156 | 0.0221 | 0.0323 | 0.0426 | 42% |
| K–O | 2.790 | 2 | 0.0087 | 0.0120 | 0.0197 | 0.0281 | 0.0412 | 0.0545 | 53% |
| K–O | 2.834 | 2 | 0.0089 | 0.0141 | 0.0244 | 0.0353 | 0.0521 | 0.0690 | 42% |
| K–O | 2.854 | 2 | 0.0097 | 0.0144 | 0.0242 | 0.0350 | 0.0515 | 0.0682 | 39% |
| K–O | 2.867 | 2 | 0.0079 | 0.0119 | 0.0197 | 0.0283 | 0.0415 | 0.0549 | 45% |
| K–O | 2.877 | 2 | 0.0086 | 0.0146 | 0.0255 | 0.0370 | 0.0547 | 0.0725 | 28% |
| K–O | 2.880 | 2 | 0.0082 | 0.0121 | 0.0198 | 0.0284 | 0.0416 | 0.0550 | 43% |
| K–O | 2.892 | 2 | 0.0080 | 0.0116 | 0.0189 | 0.0270 | 0.0395 | 0.0523 | 43% |
| K–O | 2.894 | 2 | 0.0094 | 0.0135 | 0.0226 | 0.0325 | 0.0478 | 0.0633 | 25% |
| K–O | 2.938 | 2 | 0.0089 | 0.0137 | 0.0231 | 0.0333 | 0.0490 | 0.0648 | 37% |
| K–O | 3.035 | 2 | 0.0132 | 0.0244 | 0.0442 | 0.0649 | 0.0965 | 0.1281 | 9% |
| K–O | 3.069 | 2 | 0.0101 | 0.0173 | 0.0301 | 0.0438 | 0.0648 | 0.0859 | 22% |
| K–O | 3.091 | 2 | 0.0118 | 0.0201 | 0.0357 | 0.0521 | 0.0772 | 0.1025 | 15% |
| K–O | 3.174 | 2 | 0.0162 | 0.0356 | 0.0665 | 0.0984 | 0.1466 | 0.1951 | −14% |
| K–O | 3.220 | 2 | 0.0119 | 0.0222 | 0.0399 | 0.0584 | 0.0867 | 0.1151 | 2% |
| Cr–O | 1.648 | 2 | 0.0015 | 0.0015 | 0.0016 | 0.0016 | 0.0018 | 0.0020 | 95% |
| Cr–O | 1.651 | 2 | 0.0015 | 0.0016 | 0.0016 | 0.0016 | 0.0018 | 0.0020 | 96% |
| Cr–O | 1.654 | 2 | 0.0016 | 0.0016 | 0.0016 | 0.0016 | 0.0018 | 0.0021 | 95% |
| Cr–O | 1.657 | 2 | 0.0016 | 0.0016 | 0.0016 | 0.0016 | 0.0018 | 0.0021 | 96% |
| Ir–O | 1.940 | 2 | 0.0020 | 0.0020 | 0.0021 | 0.0024 | 0.0029 | 0.0035 | 87% |
| Ir–O | 1.942 | 2 | 0.0019 | 0.0020 | 0.0021 | 0.0023 | 0.0029 | 0.0035 | 88% |
| Ir–O | 1.942 | 2 | 0.0019 | 0.0020 | 0.0021 | 0.0023 | 0.0029 | 0.0035 | 88% |
| Ir–O | 1.944 | 2 | 0.0020 | 0.0021 | 0.0022 | 0.0025 | 0.0030 | 0.0037 | 86% |
| Ir–O | 1.949 | 2 | 0.0021 | 0.0021 | 0.0022 | 0.0025 | 0.0031 | 0.0038 | 86% |
| Ir–O | 1.955 | 2 | 0.0020 | 0.0021 | 0.0022 | 0.0025 | 0.0030 | 0.0037 | 87% |
| Ir–O | 1.964 | 2 | 0.0021 | 0.0021 | 0.0023 | 0.0026 | 0.0033 | 0.0041 | 84% |
| Ir–O | 1.969 | 2 | 0.0022 | 0.0022 | 0.0024 | 0.0027 | 0.0034 | 0.0042 | 84% |
| K–Ir | 3.102 | 2 | 0.0031 | 0.0040 | 0.0064 | 0.0091 | 0.0133 | 0.0176 | 72% |
| K–Ir | 3.209 | 2 | 0.0037 | 0.0053 | 0.0089 | 0.0128 | 0.0189 | 0.0251 | 67% |
| K–Ir | 3.360 | 2 | 0.0036 | 0.0051 | 0.0085 | 0.0123 | 0.0181 | 0.0240 | 62% |
| K–Ir | 3.486 | 2 | 0.0044 | 0.0069 | 0.0120 | 0.0175 | 0.0260 | 0.0345 | 56% |
| K–Ir | 3.499 | 2 | 0.0034 | 0.0045 | 0.0074 | 0.0106 | 0.0156 | 0.0206 | 63% |
| K–Ir | 3.664 | 2 | 0.0040 | 0.0060 | 0.0103 | 0.0149 | 0.0220 | 0.0292 | 53% |
| Ir–Ir | 2.422 | 2 | 0.0007 | 0.0008 | 0.0010 | 0.0014 | 0.0020 | 0.0026 | 86% |
| Ir–Ir | 3.003 | 2 | 0.0008 | 0.0010 | 0.0015 | 0.0021 | 0.0030 | 0.0039 | 80% |

Where a shell is narrow, a measurement sees its thermal σ² and the static variance of its lengths added together. By kind, and split at any gap of over 0.2 Å, these are:

| Pair | Contacts in the primitive cell | Mean length (Å) | Static variance (Å²) | Thermal σ² at 20 K (Å²) | At 300 K | Range of lengths (Å) | Range of σ² at 300 K |
| --- | --- | --- | --- | --- | --- | --- | --- |
| K–O | 54 | 2.836 | 0.0272 | 0.0084 | 0.0308 | 2.564 to 3.220 | 0.0117 to 0.0984 |
| Cr–O | 8 | 1.652 | 0.0000 | 0.0016 | 0.0016 | 1.648 to 1.657 | 0.0016 to 0.0016 |
| Ir–O | 16 | 1.951 | 0.0001 | 0.0020 | 0.0025 | 1.940 to 1.969 | 0.0023 to 0.0027 |
| K–Ir | 12 | 3.387 | 0.0355 | 0.0037 | 0.0129 | 3.102 to 3.664 | 0.0091 to 0.0175 |
| Ir–Ir from 2.42 Å | 2 | 2.422 | 0.0000 | 0.0007 | 0.0014 | 2.422 to 2.422 | 0.0014 to 0.0014 |
| Ir–Ir from 3.00 Å | 2 | 3.003 | 0.0000 | 0.0008 | 0.0021 | 3.003 to 3.003 | 0.0021 to 0.0021 |

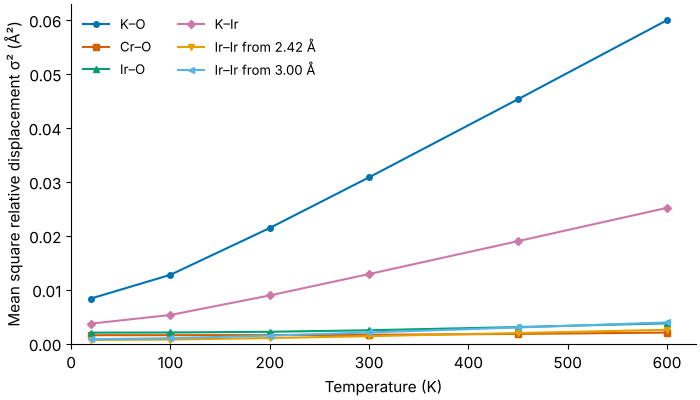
The mean σ² of each kind of near contact in S6. A stiff bond has a small value that rises slowly.

#### Pair distribution

Every pair within 13.5 Å adds a Gaussian of variance σ² at its distance. With ρᵢⱼ(r) the pairs of two elements per Å and per atom, each counted from both of its atoms, ρ the atoms per Å³ and w an element's weight, G(r) = Σ wᵢ·wⱼ·ρᵢⱼ(r)/(⟨w⟩²·r) − 4πr·ρ. Here ρ = 1/17.937. For X-rays w is taken as the atomic number, and for neutrons it is the natural element's scattering length in pymatgen's table. At 300 K, in 1/Å²:

| r (Å) | X-rays | neutrons |
| --- | --- | --- |
| 1.20 | −0.84 | −0.84 |
| 1.30 | −0.91 | −0.91 |
| 1.40 | −0.98 | −0.98 |
| 1.50 | −1.05 | −1.05 |
| 1.60 | −0.52 | −0.21 |
| 1.70 | −0.53 | −0.19 |
| 1.80 | −1.19 | −1.16 |
| 1.90 | 2.39 | 3.76 |
| 2.00 | 2.13 | 3.42 |
| 2.10 | −1.39 | −1.36 |
| 2.20 | −1.54 | −1.54 |
| 2.30 | −1.56 | −1.57 |
| 2.40 | 5.03 | 0.31 |
| 2.50 | −0.54 | −0.52 |
| 2.60 | −1.02 | 0.60 |
| 2.70 | −0.74 | 2.12 |
| 2.80 | −1.01 | 0.75 |
| 2.90 | −0.90 | −0.48 |
| 3.00 | 3.94 | 0.51 |
| 3.10 | −0.37 | −0.84 |
| 3.20 | −0.82 | −1.21 |
| 3.30 | −0.64 | −1.17 |
| 3.40 | −0.35 | −1.04 |
| 3.50 | −0.39 | −1.00 |
| 3.60 | −0.76 | −1.07 |
| 3.70 | −0.97 | −1.03 |
| 3.80 | −0.75 | −0.54 |
| 3.90 | −0.23 | −0.10 |
| 4.00 | 0.37 | −0.16 |
| 4.10 | 1.37 | 0.86 |
| 4.20 | 0.90 | 0.28 |
| 4.30 | 0.67 | 0.09 |
| 4.40 | 1.38 | 1.04 |
| 4.50 | 1.71 | 1.50 |
| 4.60 | 0.93 | 0.81 |
| 4.70 | 0.00 | 0.18 |
| 4.80 | −0.52 | 0.02 |
| 4.90 | −0.67 | 0.04 |
| 5.00 | −0.71 | 0.04 |
| 5.10 | −0.90 | −0.03 |
| 5.20 | −1.20 | −0.12 |
| 5.30 | −1.09 | −0.09 |
| 5.40 | 2.68 | 0.84 |
| 5.50 | −0.03 | −0.18 |
| 5.60 | −1.61 | −0.76 |
| 5.70 | −1.21 | −0.43 |
| 5.80 | −0.76 | 0.01 |
| 5.90 | −0.19 | 0.41 |
| 6.00 | 0.47 | 0.58 |
| 6.10 | 0.62 | 0.40 |
| 6.20 | 0.37 | 0.27 |
| 6.30 | 0.37 | 0.30 |
| 6.40 | 0.53 | 0.30 |
| 6.50 | 0.74 | 0.19 |
| 6.60 | 1.35 | 0.20 |
| 6.70 | 2.14 | 0.51 |
| 6.80 | 1.91 | 0.65 |
| 6.90 | 0.48 | 0.10 |
| 7.00 | −0.39 | 0.06 |
| 7.10 | −0.96 | −0.12 |
| 7.20 | −1.41 | −0.50 |
| 7.30 | −1.55 | −0.69 |
| 7.40 | −1.76 | −1.03 |
| 7.50 | −1.95 | −1.33 |
| 7.60 | −1.91 | −1.43 |
| 7.70 | −1.63 | −1.32 |
| 7.80 | −0.44 | −0.85 |
| 7.90 | −0.30 | −0.52 |
| 8.00 | −0.56 | −0.18 |

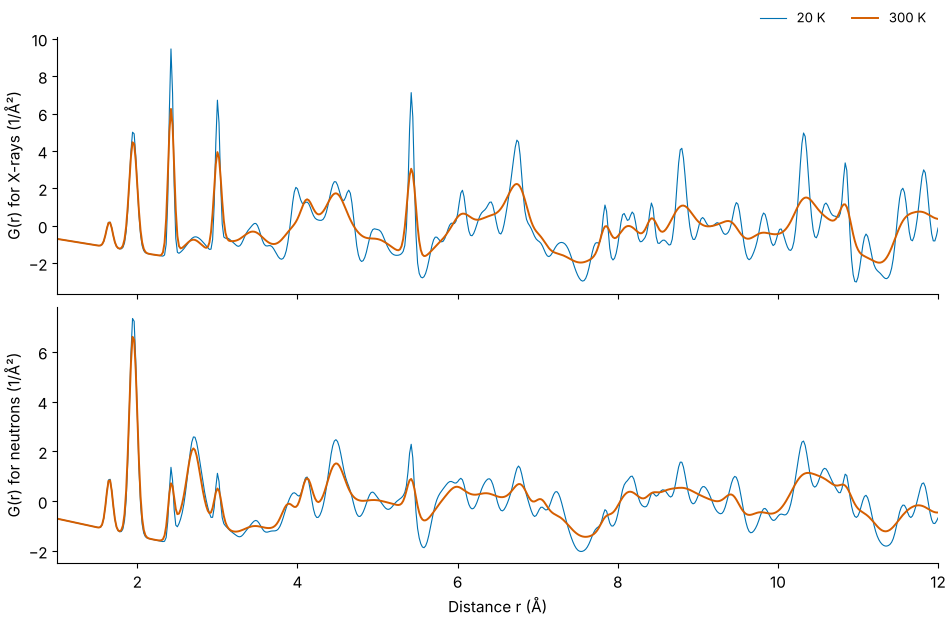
The reduced pair distribution function of S6 at 20 and 300 K, weighted for X-rays and for neutrons. The peaks' widths come from harmonic vibration alone, with no instrument's blur.

#### Kinetic energies and isotopes

An atom's kinetic energy K is half of its share of every mode's energy, and its mean force constant is its mass times its mean square angular frequency. K exceeds the classical 3kT/2 by an amount that, when hot, goes as the force constant over the mass, so among one element's sites the stiffest draws the heavy isotopes most. Modes too soft to count elsewhere are given their classical energy here. For a nominal isotope one unit heavier than the element's mean mass m, whether or not it has one, ln β = (K/kT − 3/2)/(m + 1), to first order in the mass. For the first site below at 300 K that is (54.874/25.852 − 1.5)/(16.00 + 1) = 36.63×10⁻³. Between two phases at equilibrium the difference of their 1000 ln β is the vibrational part of the fractionation, per thousand. In the heaviest elements the nucleus's size matters more.

| Element | Atoms | Nearest neighbour (Å) | K at 20 K (meV) | K at 300 K | K at 600 K | Force constant (N/m) | 1000 ln β at 300 K | At 600 K |
| --- | --- | --- | --- | --- | --- | --- | --- | --- |
| O | 2 | 1.940 | 41.635 | 54.874 | 86.378 | 232 | 36.63 | 10.04 |
| O | 2 | 1.944 | 40.299 | 53.485 | 85.500 | 207 | 33.47 | 9.04 |
| O | 2 | 1.651 | 37.423 | 54.417 | 86.527 | 241 | 35.59 | 10.21 |
| O | 2 | 1.648 | 38.430 | 54.965 | 86.837 | 250 | 36.83 | 10.56 |
| O | 2 | 1.654 | 38.429 | 54.742 | 86.674 | 245 | 36.33 | 10.37 |
| O | 2 | 1.949 | 40.445 | 53.684 | 85.621 | 211 | 33.92 | 9.18 |
| O | 2 | 1.942 | 41.384 | 54.625 | 86.224 | 228 | 36.06 | 9.86 |
| O | 2 | 1.657 | 36.466 | 53.955 | 86.245 | 233 | 34.54 | 9.89 |
| K | 2 | 2.625 | 12.033 | 40.129 | 78.238 | 42 | 1.30 | 0.33 |
| K | 2 | 2.564 | 13.060 | 40.416 | 78.384 | 52 | 1.58 | 0.40 |
| K | 2 | 2.700 | 11.208 | 39.990 | 78.167 | 38 | 1.17 | 0.29 |
| K | 2 | 2.710 | 11.307 | 39.982 | 78.163 | 38 | 1.16 | 0.29 |
| Cr | 2 | 1.648 | 39.987 | 57.493 | 88.487 | 963 | 13.66 | 3.99 |
| Ir | 2 | 1.942 | 15.615 | 42.174 | 79.353 | 560 | 0.68 | 0.18 |
| Ir | 2 | 1.940 | 15.835 | 42.247 | 79.394 | 573 | 0.69 | 0.18 |

### Limits

As a test, six supercells were drawn from the harmonic phonons' own distribution of displacements, with zero-point motion. This is the rms force that the harmonic constants miss in them, as a share of the whole, at the first of 100, 300 and 600 K where it passes 40%. The test's supercell is smaller than the phonons', and has harmonic constants of its own. A large share need not shift an element's mean frequency much.

| T (K) | All atoms of S6 | O | K | Cr | Ir |
| --- | --- | --- | --- | --- | --- |
| 300 | 30% | 35% | 41% | 25% | 21% |
| 600 | 43% | 49% | 64% | 31% | 28% |

The motion is harmonic, so the peaks are symmetric. These values have no error bar of their own. The potential has no spins, so magnetic order, its heat capacity and its coupling to the lattice are left out. In S6 43% of the rms force at 600 K isn't harmonic, so its values at that temperature and above are rough. For K in S6 41% of the rms force isn't harmonic at 300 K, so that element's motion is rough from there. No separate long-range electric term is added to the phonons, so the splitting of longitudinal from transverse optical modes is missing at Γ and rough near it. Neutrons are strongly absorbed by natural Ir, and that absorption is left out.

## Optical properties of K4CrIr2O8 in polymorph S6

It is one ordered structure, in space group P-1.

#### Set-up

The cell has 30 atoms, and these vectors in Å, which fix the axes x, y and z and all fractional coordinates: a₁ = (5.4381, 0.0196, -0.0130); a₂ = (-0.0115, 8.6049, -0.1880); a₃ = (-0.2619, -2.6662, 11.2527). The ground state is that of r²SCAN+rVV10 in VASP, at 600 eV on a 6×4×3 mesh, with 264 valence electrons. A Hubbard U − J of 2.1 eV on the d shell of Ir is added, as calculated in VASP for this composition, chosen within the range tried to match HSE06's moment, and the structure is kept as it was relaxed, without a U and with the relaxation's own spins. That relaxation ended with no gap. The spins are in the lowest collinear order that was found for a cell of 30 atoms, with opposed sublattices.

```
       N       E                     dE             d eps       ncg     rms          rms(c)
DAV:   1     0.672458916212E+04    0.67246E+04   -0.12478E+05 26184   0.197E+03
DAV:   2     0.977119250123E+03   -0.57475E+04   -0.55955E+04 41768   0.104E+03
DAV:   3    -0.379493702109E+03   -0.13566E+04   -0.12938E+04 48632   0.554E+02
DAV:   4    -0.596521992236E+03   -0.21703E+03   -0.20721E+03 48640   0.221E+02
DAV:   5    -0.628526936219E+03   -0.32005E+02   -0.30371E+02 48632   0.992E+01
DAV:   6    -0.635883982460E+03   -0.73570E+01   -0.69557E+01 48632   0.340E+01    0.147E+02
DAV:   7    -0.439452097575E+03    0.19643E+03   -0.20368E+02 41240   0.880E+01    0.106E+02
DAV:   8    -0.443212662458E+03   -0.37606E+01   -0.22671E+02 46592   0.626E+01    0.919E+01
DAV:   9    -0.443234006225E+03   -0.21344E-01   -0.25762E+01 45136   0.387E+01    0.682E+01
DAV:  10    -0.440296505942E+03    0.29375E+01   -0.19182E+01 43360   0.270E+01    0.354E+01
DAV:  11    -0.439888099308E+03    0.40841E+00   -0.43186E+00 44288   0.222E+01    0.105E+01
DAV:  12    -0.439780479638E+03    0.10762E+00   -0.12480E+00 45536   0.904E+00    0.613E+00
DAV:  13    -0.439747418768E+03    0.33061E-01   -0.73774E-01 45416   0.402E+00    0.502E+00
DAV:  14    -0.439717178661E+03    0.30240E-01   -0.45918E-01 44200   0.411E+00    0.245E+00
DAV:  15    -0.439714239597E+03    0.29391E-02   -0.93315E-02 43728   0.172E+00    0.220E+00
DAV:  16    -0.439700030316E+03    0.14209E-01   -0.14230E-01 40824   0.211E+00    0.116E+00
DAV:  17    -0.439701018376E+03   -0.98806E-03   -0.59079E-02 43640   0.102E+00    0.993E-01
DAV:  18    -0.439703652786E+03   -0.26344E-02   -0.45978E-02 41240   0.783E-01    0.666E-01
DAV:  19    -0.439705983335E+03   -0.23305E-02   -0.18553E-02 43888   0.677E-01    0.572E-01
DAV:  20    -0.439707783879E+03   -0.18005E-02   -0.59098E-03 43024   0.379E-01    0.405E-01
DAV:  21    -0.439708651347E+03   -0.86747E-03   -0.29033E-03 44496   0.268E-01    0.266E-01
DAV:  22    -0.439708854798E+03   -0.20345E-03   -0.69307E-04 43856   0.140E-01    0.217E-01
DAV:  23    -0.439708987074E+03   -0.13228E-03   -0.39329E-04 40944   0.131E-01    0.907E-02
DAV:  24    -0.439709040479E+03   -0.53405E-04   -0.14181E-04 36936   0.919E-02    0.607E-02
DAV:  25    -0.439709065043E+03   -0.24565E-04   -0.40157E-05 26368   0.413E-02    0.475E-02
DAV:  26    -0.439709079396E+03   -0.14353E-04   -0.14314E-05 19664   0.341E-02    0.467E-02
DAV:  27    -0.439709107073E+03   -0.27677E-04   -0.96957E-05 32568   0.522E-02    0.288E-02
DAV:  28    -0.439709122764E+03   -0.15691E-04   -0.40659E-05 28040   0.407E-02    0.198E-02
DAV:  29    -0.439709130621E+03   -0.78570E-05   -0.24278E-05 22776   0.383E-02
   1 F= -.43970913E+03 E0= -.43970913E+03  d E =-.671057E-05  mag=    -0.0002
```

Its density was then held while many empty bands were found on other meshes. ε₂ is the sum of the squared dipoles of all the vertical transitions at each energy, broadened by Gaussians of 0.1 eV, since tetrahedra need too much memory in so large a cell. This treats electrons and holes as independent, so it has no excitons, no local fields and no transitions that need a phonon. These are the optical run's main settings.

```
ENCUT = 600
NBANDS = 288
ISMEAR = 0
SIGMA = 0.1
ISPIN = 2
LDAU = True
LDAUL = -1 -1 -1 2
LDAUU = 0.0 0.0 0.0 2.1
METAGGA = R2SCAN
LUSE_VDW = True
BPARAM = 11.95
CPARAM = 0.0093
ICHARG = 11
LOPTICS = True
OMEGAMAX = 120
NEDOS = 12001
CSHIFT = 1e-06
```

#### Convergence

Both meshes are moved off Γ by half a step, along each axis that has more than one point. A point that lies right on a light band's edge gives that edge too much weight. Here the edge isn't at Γ, so the mesh whose least direct gap is nearer the true one may overshoot, and the other fall short.

On the 4×2×1 mesh VASP's real part begins with the static tensor:

```
  frequency dependent      REAL DIELECTRIC FUNCTION (independent particle, no local field effects) density-density
     E(ev)        X           Y           Z
    0.000000    8.652526    3.738603    3.912050
```

On the 5×3×2 mesh VASP's real part begins with the static tensor:

```
  frequency dependent      REAL DIELECTRIC FUNCTION (independent particle, no local field effects) density-density
     E(ev)        X           Y           Z
    0.000000    8.614568    3.739975    3.961047
```

| Mesh | Distinct points | Bands | Complete to (eV) | Least direct gap (eV) | ε₁(0) along x | Along y | Along z | Mean |
| --- | --- | --- | --- | --- | --- | --- | --- | --- |
| 4×2×1 | 4 | 288 | 21.84 | 0.598 | 8.629 | 3.737 | 3.910 | 5.425 |
| 5×3×2 | 15 | 288 | 21.62 | 0.571 | 8.599 | 3.738 | 3.959 | 5.432 |

A run is complete up to its top band's lowest level, measured from the valence top. VASP rounds the number of bands up to suit its processors, so two meshes can have unlike numbers. The finer mesh is the one used from here on. As a check, the static limit was also summed directly from the dipoles at the mesh's points, as ε = 1 + (8π e²/V) Σ w r²/ΔE, where r² is the squared dipole as a mean over x, y and z, with e² = 14.400 eV Å, V = 523.81 Å³ and w each point's weight with its spins. That gives 5.431, against 5.439 from VASP. Up to 19 eV, where both runs are complete, this sum is 5.087 on the coarser mesh and 5.092 on the finer. The table shows how this sum and the oscillator strengths build up with the transitions' energy.

| Up to (eV) | ε₁(0) so far | Electrons' worth of strength |
| --- | --- | --- |
| 1 | 1.541 | 0.17 |
| 2 | 2.390 | 0.71 |
| 3 | 2.568 | 1.07 |
| 4 | 3.076 | 3.74 |
| 5 | 3.319 | 5.66 |
| 6 | 3.611 | 8.93 |
| 7 | 3.972 | 14.86 |
| 8 | 4.318 | 22.14 |
| 10 | 4.640 | 31.72 |
| 12 | 4.805 | 39.23 |
| 14 | 4.921 | 46.59 |
| 16 | 4.999 | 53.22 |
| 18 | 5.062 | 60.09 |
| 20 | 5.132 | 69.80 |
| 22 | 5.238 | 87.54 |
| 24 | 5.345 | 109.11 |
| 26 | 5.388 | 119.20 |
| 28 | 5.405 | 123.85 |
| 30 | 5.411 | 125.90 |
| all | 5.431 | 142.63 |

A complete set of bands would give about the cell's 264 electrons, so 121 are missing, all in transitions above 21.62 eV. One electron's strength at the energy ΔE adds (4π e² ħ²/mV)/ΔE² = 2.63 eV²/ΔE² to the static permittivity. So the permittivity here is too low, by at most 121 × 2.63/21.62² = 0.68, and by less as far as those transitions lie higher.

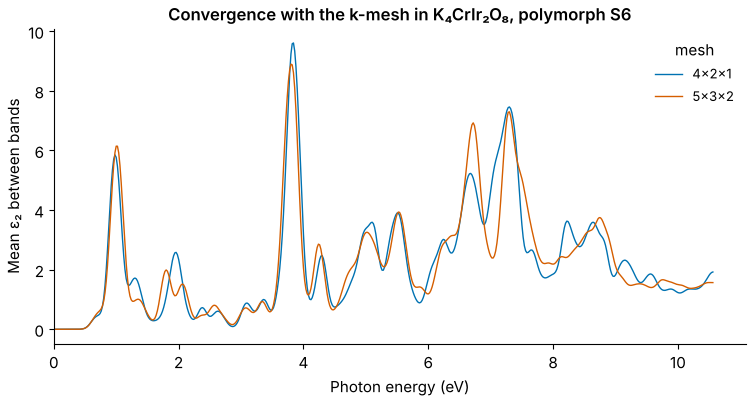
The mean ε₂ of transitions between bands on each k-mesh, as calculated, with no shift and no further smoothing.

#### The gap

The band edges were sought on the finer mesh and in a further run at the held density, at Γ and at the point of that mesh's least direct gap. These are VASP's levels in eV round the gap, where the edges and the least direct gap lie.

```
 spin component 1
 k-point     8 :       0.5000    0.5000    0.2500
  band No.  band energies     occupation
    131       3.5839      1.00000
    132       3.7091      0.99997
    133       4.3037      0.00000
    134       4.3290      0.00000
 spin component 1
 k-point     1 :       0.5000    0.1667    0.2500
  band No.  band energies     occupation
    131       3.5920      1.00000
    132       3.7033      1.00000
    133       4.2747      0.00000
    134       4.3114      0.00000
```

So r²SCAN+rVV10+U has the valence top at (0.5, 0.5, 0.25), spin 1 and the conduction bottom at (0.5, 0.167, 0.25), spin 1, and its gap is 4.2747 − 3.7091 = 0.566 eV. The least direct gap is 0.571 eV, at (0.5, 0.167, 0.25), spin 1.

A semilocal functional tends to make gaps too narrow, so the levels were calculated again in the hybrid HSE06, with no U. On the mesh first chosen it gave no result, so a second one stands in. It was run at 500 eV on a 2×1×1 mesh, with the points of those edges added at no weight where the mesh lacks them. r²SCAN+U was run first with the same settings and no rVV10, to give the starting orbitals and a gap to compare with.

```
 spin component 1
 k-point     1 :       0.0000    0.0000    0.0000
  band No.  band energies     occupation
    131       3.2562      1.00000
    132       3.2859      1.00000
    133       4.4390      0.00000
    134       4.4443      0.00000
 k-point     2 :       0.5000    0.0000    0.0000
  band No.  band energies     occupation
    131       3.5905      1.00000
    132       3.6953      1.00000
    133       4.3004      0.00000
    134       4.3366      0.00000
 k-point     3 :       0.5000    0.5000    0.2500
  band No.  band energies     occupation
    131       3.5786      1.00000
    132       3.7066      1.00000
    133       4.3323      0.00000
    134       4.3573      0.00000
 k-point     4 :       0.5000    0.1667    0.2500
  band No.  band energies     occupation
    131       3.5897      1.00000
    132       3.6977      1.00000
    133       4.3042      0.00000
    134       4.3399      0.00000
 spin component 2
 k-point     1 :       0.0000    0.0000    0.0000
  band No.  band energies     occupation
    131       3.2980      1.00000
    132       3.3204      1.00000
    133       4.4397      0.00000
    134       4.4428      0.00000
 k-point     2 :       0.5000    0.0000    0.0000
  band No.  band energies     occupation
    131       3.5702      1.00000
    132       3.6856      1.00000
    133       4.3011      0.00000
    134       4.3368      0.00000
 k-point     3 :       0.5000    0.5000    0.2500
  band No.  band energies     occupation
    131       3.5771      1.00000
    132       3.6788      1.00000
    133       4.3335      0.00000
    134       4.3565      0.00000
 k-point     4 :       0.5000    0.1667    0.2500
  band No.  band energies     occupation
    131       3.5760      1.00000
    132       3.6808      1.00000
    133       4.3072      0.00000
    134       4.3417      0.00000
```

Its gap is 4.3004 − 3.7066 = 0.594 eV, and its least direct gap among these few points 0.605 eV. The hybrid then took these settings and cycles.

```
ENCUT = 500
NBANDS = 152
ISPIN = 2
GGA = PE
LHFCALC = True
HFSCREEN = 0.20787
PRECFOCK = Fast
```

```
       N       E                     dE             d eps       ncg     rms          rms(c)
DAV:   1    -0.249557220715E+03   -0.24956E+03   -0.40325E+00  3596   0.157E+01    0.203E+01
DAV:   2    -0.249451781622E+03    0.10544E+00   -0.59162E-01  4556   0.872E+00    0.104E+01
DAV:   3    -0.249478827162E+03   -0.27046E-01   -0.92140E-02  4524   0.213E+00    0.923E+00
DAV:   4    -0.249464680162E+03    0.14147E-01   -0.37245E-02  3792   0.229E+00    0.661E+00
DAV:   5    -0.249467907645E+03   -0.32275E-02   -0.14406E-02  3648   0.762E-01    0.525E+00
DAV:   6    -0.249467456569E+03    0.45108E-03   -0.38947E-03  2476   0.829E-01    0.382E+00
DAV:   7    -0.249467632911E+03   -0.17634E-03   -0.19403E-03  1836   0.454E-01
   1 F= -.24946763E+03 E0= -.24946763E+03  d E =-.125349E-56  mag=    -0.0000
```

These are its levels at every point that was run.

```
 spin component 1
 k-point     1 :       0.0000    0.0000    0.0000
  band No.  band energies     occupation
    131       2.7779      1.00000
    132       2.8149      1.00000
    133       4.8441      0.00000
    134       4.8487      0.00000
 k-point     2 :       0.5000    0.0000    0.0000
  band No.  band energies     occupation
    131       3.2045      1.00000
    132       3.3017      1.00000
    133       4.7396      0.00000
    134       4.7731      0.00000
 k-point     3 :       0.5000    0.5000    0.2500
  band No.  band energies     occupation
    131       3.1909      1.00000
    132       3.3336      1.00000
    133       4.7220      0.00000
    134       4.7888      0.00000
 k-point     4 :       0.5000    0.1667    0.2500
  band No.  band energies     occupation
    131       3.1940      1.00000
    132       3.3028      1.00000
    133       4.7364      0.00000
    134       4.7506      0.00000
 spin component 2
 k-point     1 :       0.0000    0.0000    0.0000
  band No.  band energies     occupation
    131       2.8095      1.00000
    132       2.8656      1.00000
    133       4.7647      0.00000
    134       4.7980      0.00000
 k-point     2 :       0.5000    0.0000    0.0000
  band No.  band energies     occupation
    131       3.1878      1.00000
    132       3.3055      1.00000
    133       4.6895      0.00000
    134       4.7617      0.00000
 k-point     3 :       0.5000    0.5000    0.2500
  band No.  band energies     occupation
    131       3.2041      1.00000
    132       3.3096      1.00000
    133       4.7140      0.00000
    134       4.7394      0.00000
 k-point     4 :       0.5000    0.1667    0.2500
  band No.  band energies     occupation
    131       3.1866      1.00000
    132       3.2972      1.00000
    133       4.6941      0.00000
    134       4.7587      0.00000
```

The valence top lies at (0.5, 0.5, 0.25) in spin 1 and the conduction bottom at (0.5, 0, 0) in spin 2, so the gap is 4.6895 − 3.3336 = 1.356 eV. Among these points the least direct gap is 1.384 eV, at (0.5, 0, 0). At the same settings the hybrid thus changes the gap by +0.762 eV. Those settings, with no rVV10, a lower cutoff and fewer points, take the gap from r²SCAN+rVV10+U's 0.566 to 0.594 eV, which no error bar here covers. Against the gap of the spectrum's own bands, HSE06's lies 1.3559 − 0.5656 = 0.7903 eV higher. Moving all their empty levels up by that puts their least direct gap at 0.571 + 0.790 = 1.36 eV.

These are the gaps within each spin, from the levels of those two runs.

| Spin | r²SCAN+U (eV) | HSE06 (eV) | Change |
| --- | --- | --- | --- |
| 1 | 0.594 | 1.388 | +0.794 |
| 2 | 0.615 | 1.380 | +0.765 |

r²SCAN+U was also run with spinors and spin–orbit coupling, self-consistently on a 2×2×1 mesh with the points of those edges added, and with the spins along z. These are the edges without the coupling, and then with it, where each level holds one electron.

```
 spin component 1
 k-point     5 :       0.5000    0.5000    0.2500
  band No.  band energies     occupation
    131       3.5816      1.00000
    132       3.7094      1.00000
    133       4.3298      0.00000
    134       4.3540      0.00000
 spin component 1
 k-point     2 :       0.5000    0.0000    0.0000
  band No.  band energies     occupation
    131       3.5932      1.00000
    132       3.6984      1.00000
    133       4.2973      0.00000
    134       4.3338      0.00000
```

```
 k-point     5 :       0.5000    0.5000    0.2500
  band No.  band energies     occupation
    261       3.4592      1.00000
    262       3.4754      1.00000
    263       3.5316      1.00000
    264       3.5372      1.00000
    265       4.3270      0.00000
    266       4.3272      0.00000
    267       4.3513      0.00000
    268       4.3522      0.00000
 k-point     2 :       0.5000    0.0000    0.0000
  band No.  band energies     occupation
    261       3.4691      1.00000
    262       3.4789      1.00000
    263       3.5253      1.00000
    264       3.5320      1.00000
    265       4.2915      0.00000
    266       4.2930      0.00000
    267       4.3313      0.00000
    268       4.3316      0.00000
```

The gap goes from 4.2973 − 3.7094 = 0.588 eV to 4.2915 − 3.5372 = 0.754 eV, a change of +0.166 eV. Added to HSE06's gap, that gives 1.52 eV. The spectrum below leaves the coupling out.

#### Which transitions are allowed

A transition's oscillator strength along an axis is f = ΔE |r|² / (ħ²/2m), with r the dipole between its two states, read from VASP's file WAVEDER. It is added up over degenerate levels, for one spin. ħ²/2m is 3.810 eV Å². Here and below, physical constants are CODATA's. V1 is the highest filled band and C1 the lowest empty one. Here a transition counts as allowed if f reaches 0.05 along some axis, as forbidden if it stays under 0.001, and as weak in between. These are the lowest at the points of the further run, among those from at most the 11 highest filled bands to at most the 7 lowest empty ones, with r²SCAN+rVV10+U's own energies.

At (0.5, 0.167, 0.25):

| ΔE (eV) | Spin | From | To | r² along x, y, z (Å²) | f along x | f along y | f along z | Kind |
| --- | --- | --- | --- | --- | --- | --- | --- | --- |
| 0.571 | 1 | V1 (Ir d 65% and O p 33%) | C1 (Cr d 70% and O p 25%) | 0.0129, 0.0025, 0.0011 | 0.0019 | 0.0004 | 0.0002 | weak |
| 0.599 | 2 | V1 (Ir d 64% and O p 34%) | C1 (Cr d 70% and O p 25%) | 0.0121, 0.0176, 0.0170 | 0.0019 | 0.0028 | 0.0027 | weak |
| 0.608 | 1 | V1 (Ir d 65% and O p 33%) | C2 (Cr d 69% and O p 26%) | 0.0005, 0.0003, 0.0000 | 0.0001 | 0.0000 | 0.0000 | forbidden |
| 0.634 | 2 | V1 (Ir d 64% and O p 34%) | C2 (Cr d 69% and O p 26%) | 0.0002, 0.0129, 0.0064 | 0.0000 | 0.0022 | 0.0011 | weak |
| 0.641 | 1 | V1 (Ir d 65% and O p 33%) | C3 (Cr d 69% and O p 27%) | 0.0134, 0.0233, 0.0145 | 0.0023 | 0.0039 | 0.0024 | weak |
| 0.665 | 2 | V1 (Ir d 64% and O p 34%) | C3 (Cr d 69% and O p 27%) | 0.0100, 0.0271, 0.0028 | 0.0018 | 0.0047 | 0.0005 | weak |
| 0.683 | 1 | V2 (Ir d 65% and O p 33%) | C1 (Cr d 70% and O p 25%) | 0.0104, 0.0002, 0.0708 | 0.0019 | 0.0000 | 0.0127 | weak |
| 0.706 | 2 | V2 (Ir d 64% and O p 34%) | C1 (Cr d 70% and O p 25%) | 0.0002, 0.0064, 0.0842 | 0.0000 | 0.0012 | 0.0156 | weak |
| 0.719 | 1 | V2 (Ir d 65% and O p 33%) | C2 (Cr d 69% and O p 26%) | 0.0133, 0.0288, 0.0002 | 0.0025 | 0.0054 | 0.0001 | weak |
| 0.724 | 1 | V1 (Ir d 65% and O p 33%) | C4 (Cr d 68% and O p 28%) | 0.0063, 0.0021, 0.0101 | 0.0012 | 0.0004 | 0.0019 | weak |
| 0.741 | 2 | V2 (Ir d 64% and O p 34%) | C2 (Cr d 69% and O p 26%) | 0.0002, 0.0313, 0.0001 | 0.0000 | 0.0061 | 0.0000 | weak |
| 0.749 | 2 | V1 (Ir d 64% and O p 34%) | C4 (Cr d 69% and O p 28%) | 0.0038, 0.0106, 0.0024 | 0.0008 | 0.0021 | 0.0005 | weak |

At Γ:

| ΔE (eV) | Spin | From | To | r² along x, y, z (Å²) | f along x | f along y | f along z | Kind |
| --- | --- | --- | --- | --- | --- | --- | --- | --- |
| 1.134 | 2 | V1 (Ir d 58% and O p 40%) | C1 (Cr d 68% and O p 29%) | 0.0000, 0.0000, 0.0000 | 0.0000 | 0.0000 | 0.0000 | forbidden |
| 1.137 | 2 | V1 (Ir d 58% and O p 40%) | C2 (Cr d 69% and O p 29%) | 0.0008, 0.0005, 0.0006 | 0.0003 | 0.0001 | 0.0002 | forbidden |
| 1.150 | 2 | V1 (Ir d 58% and O p 40%) | C3 (Cr d 65% and O p 28%) | 0.0000, 0.0000, 0.0000 | 0.0000 | 0.0000 | 0.0000 | forbidden |
| 1.152 | 2 | V2 (Ir d 74% and O p 22%) | C1 (Cr d 68% and O p 29%) | 0.0038, 0.0028, 0.0005 | 0.0011 | 0.0009 | 0.0001 | weak |
| 1.155 | 2 | V2 (Ir d 74% and O p 22%) | C2 (Cr d 69% and O p 29%) | 0.0000, 0.0000, 0.0000 | 0.0000 | 0.0000 | 0.0000 | forbidden |
| 1.161 | 1 | V1 (Ir d 56% and O p 42%) | C1 (Cr d 68% and O p 29%) | 0.0000, 0.0000, 0.0000 | 0.0000 | 0.0000 | 0.0000 | forbidden |
| 1.166 | 1 | V1 (Ir d 56% and O p 42%) | C2 (Cr d 69% and O p 29%) | 0.0002, 0.0000, 0.0016 | 0.0001 | 0.0000 | 0.0005 | forbidden |
| 1.167 | 2 | V2 (Ir d 74% and O p 22%) | C3 (Cr d 65% and O p 28%) | 0.0072, 0.0000, 0.0005 | 0.0022 | 0.0000 | 0.0001 | weak |
| 1.173 | 2 | V1 (Ir d 58% and O p 40%) | C4 (Cr d 69% and O p 29%) | 0.0007, 0.0005, 0.0025 | 0.0002 | 0.0001 | 0.0008 | forbidden |
| 1.187 | 1 | V1 (Ir d 56% and O p 42%) | C3 (Cr d 67% and O p 28%) | 0.0000, 0.0000, 0.0000 | 0.0000 | 0.0000 | 0.0000 | forbidden |
| 1.188 | 1 | V2 (Ir d 69% and O p 27%) | C1 (Cr d 68% and O p 29%) | 0.0000, 0.0035, 0.0006 | 0.0000 | 0.0011 | 0.0002 | weak |
| 1.191 | 2 | V2 (Ir d 74% and O p 22%) | C4 (Cr d 69% and O p 29%) | 0.0000, 0.0000, 0.0000 | 0.0000 | 0.0000 | 0.0000 | forbidden |

The lowest transition, at (0.5, 0.167, 0.25), goes from Ir d 65% and O p 33% to Cr d 70% and O p 25%. It is weak, with f = 0.002 along x. The lowest allowed one at the points listed lies 0.328 eV higher, at (0.5, 0.167, 0.25).

#### The spectrum

These are rows of VASP's imaginary part, every 0.1 eV and then every 0.5, on the 5×3×2 mesh, from just under the gap, before any shift.

```
  frequency dependent IMAGINARY DIELECTRIC FUNCTION (independent particle, no local field effects) density-density
     E(ev)      X         Y         Z
    0.300000    0.000015    0.000013    0.000027
    0.400000    0.001184    0.001018    0.002126
    0.500000    0.037620    0.027024    0.047520
    0.600000    0.299618    0.160683    0.270558
    0.700000    0.777407    0.317398    0.568340
    0.800000    2.136523    0.271546    0.467887
    0.900000    9.806529    0.173266    0.290039
    1.000000   17.897650    0.229778    0.303522
    1.100000   12.406467    0.159564    0.246341
    1.200000    3.952923    0.046879    0.094021
    1.300000    2.805430    0.049289    0.043199
    1.400000    2.619688    0.103403    0.070525
    1.500000    1.195921    0.226095    0.178697
    1.600000    0.518906    0.245576    0.217479
    1.700000    2.569801    0.269804    0.349885
    1.800000    5.133873    0.312817    0.466524
    1.900000    3.375395    0.187429    0.374818
    2.000000    2.983655    0.289583    0.653905
    2.100000    3.116717    0.359719    0.779083
    2.200000    1.275168    0.207225    0.401531
    2.300000    0.778437    0.171199    0.215613
    2.400000    0.974939    0.220816    0.239224
    2.500000    1.387033    0.269094    0.268318
    2.600000    1.871877    0.228606    0.267571
    2.700000    1.138350    0.166862    0.188765
    2.800000    0.473130    0.106134    0.089942
    2.900000    0.423622    0.070382    0.063113
    3.000000    1.461430    0.085025    0.091529
    3.100000    1.771995    0.116654    0.239700
    3.200000    1.092568    0.176388    0.463400
    3.300000    1.921734    0.215472    0.404929
    3.400000    1.795230    0.252716    0.249076
    3.500000    1.273315    0.399589    0.385026
    3.600000    4.505213    1.148038    1.028850
    3.700000   12.345604    3.418393    2.993408
    3.800000   15.793173    5.484957    5.568379
    3.900000   10.903228    4.108354    4.238577
    4.000000    2.671368    1.676695    1.855747
    4.100000    1.927194    0.729691    1.016871
    4.200000    6.226416    0.513689    0.826581
    4.300000    5.979357    0.457505    0.791491
    4.400000    2.063451    0.368213    0.474121
    4.500000    1.066252    0.567767    0.425857
    4.600000    1.192369    1.082364    1.141738
    4.700000    1.410021    1.784030    2.187814
    4.800000    1.423289    2.514389    2.526217
    4.900000    2.429531    3.261976    2.343695
    5.000000    3.169579    3.596874    2.995720
    5.100000    1.736893    4.295582    3.184430
    5.200000    0.811455    4.038614    2.451726
    5.300000    1.505946    2.778499    1.975622
    5.400000    2.813829    2.771326    2.730677
    5.500000    3.089929    4.170184    4.326508
    5.600000    2.512762    4.125534    3.677982
    5.700000    1.831048    2.362971    1.859683
    5.800000    1.240042    1.619791    1.370374
    5.900000    1.210856    1.448226    1.500764
    6.000000    0.888000    1.434648    1.236771
    6.100000    1.477511    2.195351    1.527656
    6.200000    3.266993    2.575770    2.160244
    6.300000    3.404837    2.795793    2.850007
    6.400000    2.528708    3.548204    3.345964
    6.500000    3.218342    4.197854    3.257850
    6.600000    5.532616    5.182054    4.836387
    6.700000    8.918434    5.867813    5.769663
    6.800000    7.908425    5.029765    4.324785
    6.900000    3.896202    3.588660    2.821932
    7.000000    2.489760    2.765450    2.091241
    7.100000    2.538052    3.892794    2.268157
    7.200000    4.685269    6.626978    5.403464
    7.300000    7.862228    5.941729    8.057421
    7.400000    6.986012    3.601048    7.137935
    7.500000    5.579925    2.953532    6.689061
    7.600000    7.144043    1.605808    3.172465
    7.700000    6.147008    1.055986    1.696234
    7.800000    4.451208    0.962694    1.522784
    7.900000    3.884513    1.065954    1.709289
    8.000000    2.914597    1.301847    2.348676
    8.100000    2.123695    1.731046    3.339466
    8.200000    2.307433    1.940919    2.930247
    8.300000    2.572130    2.395815    2.738454
    8.400000    2.856417    2.536075    3.053449
    8.500000    3.231512    2.684245    3.494979
    8.600000    2.953309    3.155458    3.848414
    8.700000    2.584883    3.257573    5.074738
    8.800000    2.527848    2.858400    5.401316
    8.900000    2.883392    2.077544    4.047815
    9.000000    2.365722    1.477451    2.518745
    9.100000    1.890005    1.352955    2.016165
    9.200000    1.356685    1.350083    1.797670
    9.300000    1.234320    1.358664    1.888717
    9.400000    1.418504    1.316776    1.838496
    9.500000    1.535613    1.283498    1.535636
    9.600000    1.442546    1.308111    1.504135
    9.700000    1.135354    1.513814    2.163859
    9.800000    0.989738    1.523623    2.382175
    9.900000    0.990447    1.534556    2.193338
   10.000000    1.418619    1.369260    1.719470
   10.100000    1.582243    1.296136    1.462545
   10.200000    1.341447    1.333758    1.442409
   10.300000    1.391560    1.367229    1.454641
   10.400000    1.421144    1.617276    1.477984
   10.500000    1.510465    1.673328    1.527188
   11.000000    1.266469    1.435905    1.554140
   11.500000    1.286983    1.456511    1.515086
   12.000000    1.119443    1.389481    1.246504
   12.500000    1.189318    1.467839    1.219036
   13.000000    1.116892    1.146157    1.066964
   13.500000    0.980630    1.053371    0.992004
   14.000000    0.970120    1.011215    0.924253
   14.500000    0.932260    1.075894    1.060717
   15.000000    0.830264    0.930599    0.949556
   15.500000    0.987543    0.862232    0.852685
   16.000000    0.807012    0.894966    0.800533
   16.500000    0.745001    0.768329    0.728532
   17.000000    0.965210    0.850473    0.911561
   17.500000    0.869853    0.856591    0.872867
   18.000000    0.715556    0.855185    0.883641
   18.500000    0.825052    0.934506    0.920468
   19.000000    0.986563    1.099923    1.018432
   19.500000    1.271997    1.201463    1.225543
   20.000000    1.589591    1.515146    1.339953
   20.500000    1.636276    1.608960    1.388557
   21.000000    1.568817    1.511678    1.503900
   21.500000    1.783849    1.727086    1.833578
```

Every transition under 30 eV was moved up by the 0.790 eV that brings the gap to HSE06's, with its dipole kept, and ε₁ was found again. That takes the mean static permittivity from 5.43 to 4.50, with principal values from 3.32 to 6.56.

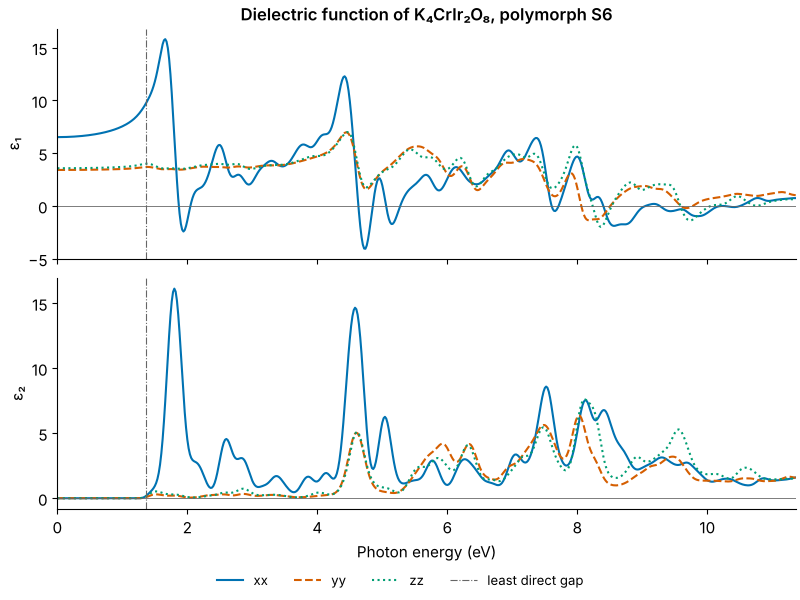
The real (top) and imaginary (bottom) diagonal parts of the dielectric tensor from independent transitions in r²SCAN+rVV10+U, moved up by 0.79 eV to HSE06's gap, smoothed by 0.05 eV.

The table gives the tensor that results, in the axes above, each value as a mean over 0.02 eV. The complex index is n + ik = √ε, the absorption coefficient is α = 4πk/λ, and the reflectance face on is |(√ε − 1)/(√ε + 1)|². In the table n, k and α are those of the mean of the tensor's diagonal, and R is the mean over its three principal polarisations.

| Energy (eV) | ε₁ xx | ε₁ yy | ε₁ zz | ε₁ xy | ε₁ xz | ε₁ yz | ε₂ xx | ε₂ yy | ε₂ zz | ε₂ xy | ε₂ xz | ε₂ yz | n | k | α (1/µm) | R (%) |
| --- | --- | --- | --- | --- | --- | --- | --- | --- | --- | --- | --- | --- | --- | --- | --- | --- |
| 0.0 | 6.52 | 3.41 | 3.57 | -0.16 | 0.29 | -0.15 | 0.00 | 0.00 | 0.00 | 0.00 | 0.00 | 0.00 | 2.121 | 0.000 | 0.00 | 12.5 |
| 0.4 | 6.64 | 3.42 | 3.59 | -0.16 | 0.30 | -0.15 | 0.00 | 0.00 | 0.00 | 0.00 | 0.00 | 0.00 | 2.133 | 0.000 | 0.00 | 12.6 |
| 0.5 | 6.71 | 3.43 | 3.60 | -0.17 | 0.31 | -0.15 | 0.00 | 0.00 | 0.00 | 0.00 | 0.00 | 0.00 | 2.140 | 0.000 | 0.00 | 12.7 |
| 0.6 | 6.81 | 3.44 | 3.61 | -0.17 | 0.32 | -0.16 | 0.00 | 0.00 | 0.00 | 0.00 | 0.00 | 0.00 | 2.149 | 0.000 | 0.00 | 12.8 |
| 0.7 | 6.93 | 3.45 | 3.62 | -0.18 | 0.33 | -0.16 | 0.00 | 0.00 | 0.00 | 0.00 | 0.00 | 0.00 | 2.160 | 0.000 | 0.00 | 12.9 |
| 0.8 | 7.08 | 3.46 | 3.64 | -0.18 | 0.34 | -0.16 | 0.00 | 0.00 | 0.00 | 0.00 | 0.00 | 0.00 | 2.175 | 0.000 | 0.00 | 13.1 |
| 0.9 | 7.28 | 3.48 | 3.66 | -0.19 | 0.36 | -0.16 | 0.00 | 0.00 | 0.00 | 0.00 | 0.00 | 0.00 | 2.193 | 0.000 | 0.00 | 13.3 |
| 1.0 | 7.53 | 3.50 | 3.69 | -0.20 | 0.38 | -0.16 | 0.00 | 0.00 | 0.00 | 0.00 | 0.00 | 0.00 | 2.216 | 0.000 | 0.00 | 13.6 |
| 1.1 | 7.87 | 3.53 | 3.74 | -0.22 | 0.41 | -0.16 | 0.00 | 0.00 | 0.00 | 0.00 | 0.00 | 0.00 | 2.246 | 0.000 | 0.00 | 14.0 |
| 1.2 | 8.34 | 3.58 | 3.81 | -0.24 | 0.46 | -0.17 | 0.00 | 0.00 | 0.00 | 0.00 | 0.00 | 0.00 | 2.289 | 0.000 | 0.00 | 14.5 |
| 1.3 | 9.05 | 3.66 | 3.95 | -0.27 | 0.54 | -0.17 | 0.00 | 0.00 | 0.00 | 0.00 | 0.00 | 0.00 | 2.357 | 0.000 | 0.00 | 15.2 |
| 1.4 | 10.09 | 3.72 | 4.04 | -0.32 | 0.62 | -0.22 | 0.35 | 0.18 | 0.31 | -0.02 | 0.10 | 0.02 | 2.440 | 0.057 | 0.81 | 16.1 |
| 1.5 | 11.53 | 3.60 | 3.81 | -0.38 | 0.67 | -0.24 | 0.82 | 0.32 | 0.57 | -0.05 | 0.16 | -0.05 | 2.516 | 0.113 | 1.72 | 16.7 |
| 1.6 | 14.94 | 3.46 | 3.53 | -0.50 | 0.94 | -0.19 | 2.54 | 0.26 | 0.44 | -0.13 | 0.33 | -0.09 | 2.711 | 0.199 | 3.23 | 17.8 |
| 1.7 | 16.51 | 3.51 | 3.57 | -0.59 | 0.77 | -0.17 | 11.09 | 0.18 | 0.29 | -0.44 | 1.08 | -0.09 | 2.882 | 0.668 | 11.52 | 20.2 |
| 1.8 | 6.51 | 3.48 | 3.57 | -0.14 | -0.04 | -0.12 | 17.90 | 0.23 | 0.30 | -0.90 | 1.03 | -0.11 | 2.465 | 1.246 | 22.74 | 22.1 |
| 1.9 | -3.21 | 3.42 | 3.50 | 0.48 | -0.28 | -0.06 | 11.28 | 0.14 | 0.23 | -0.37 | 0.64 | -0.07 | 1.630 | 1.192 | 22.96 | 23.1 |
| 2.0 | -1.47 | 3.51 | 3.56 | 0.14 | -0.28 | -0.07 | 3.59 | 0.04 | 0.08 | 0.08 | 0.26 | 0.00 | 1.433 | 0.432 | 8.77 | 18.9 |
| 2.1 | 1.45 | 3.62 | 3.70 | -0.12 | -0.11 | -0.10 | 2.83 | 0.05 | 0.04 | -0.05 | 0.04 | 0.03 | 1.733 | 0.281 | 5.98 | 11.8 |
| 2.2 | 1.61 | 3.71 | 3.84 | -0.01 | 0.16 | -0.10 | 2.51 | 0.11 | 0.08 | -0.08 | -0.02 | 0.05 | 1.766 | 0.255 | 5.70 | 11.4 |
| 2.3 | 2.37 | 3.72 | 3.90 | -0.14 | 0.30 | -0.15 | 1.04 | 0.23 | 0.19 | 0.07 | 0.06 | 0.14 | 1.830 | 0.133 | 3.09 | 9.1 |
| 2.4 | 4.60 | 3.68 | 3.94 | -0.37 | 0.52 | -0.30 | 0.58 | 0.24 | 0.22 | -0.01 | 0.10 | 0.14 | 2.020 | 0.086 | 2.09 | 11.4 |
| 2.5 | 6.34 | 3.71 | 4.02 | -0.51 | 0.74 | -0.41 | 2.95 | 0.28 | 0.37 | -0.37 | 0.58 | -0.01 | 2.183 | 0.275 | 6.97 | 14.2 |
| 2.6 | 3.93 | 3.62 | 3.88 | -0.07 | 0.18 | -0.32 | 5.14 | 0.31 | 0.47 | -0.65 | 1.00 | -0.16 | 2.013 | 0.490 | 12.91 | 15.0 |
| 2.7 | 2.44 | 3.67 | 3.95 | 0.08 | -0.09 | -0.31 | 3.16 | 0.19 | 0.38 | -0.29 | 0.55 | -0.14 | 1.861 | 0.334 | 9.13 | 12.6 |
| 2.8 | 3.24 | 3.78 | 4.00 | -0.11 | 0.16 | -0.29 | 3.07 | 0.31 | 0.69 | -0.44 | 0.79 | -0.36 | 1.948 | 0.348 | 9.89 | 12.8 |
| 2.9 | 2.01 | 3.64 | 3.57 | 0.28 | -0.51 | 0.07 | 2.95 | 0.35 | 0.75 | -0.54 | 0.95 | -0.35 | 1.793 | 0.376 | 11.04 | 12.8 |
| 3.0 | 2.12 | 3.65 | 3.47 | 0.42 | -0.74 | 0.11 | 1.14 | 0.20 | 0.37 | -0.18 | 0.32 | -0.04 | 1.762 | 0.161 | 4.89 | 8.9 |
| 3.1 | 3.42 | 3.78 | 3.69 | 0.27 | -0.49 | -0.05 | 0.81 | 0.17 | 0.22 | 0.00 | 0.00 | 0.03 | 1.908 | 0.105 | 3.29 | 9.9 |
| 3.2 | 3.93 | 3.84 | 3.81 | 0.16 | -0.28 | -0.11 | 0.98 | 0.23 | 0.24 | 0.03 | -0.08 | 0.00 | 1.969 | 0.123 | 3.98 | 10.8 |
| 3.3 | 4.44 | 3.85 | 3.87 | 0.09 | -0.09 | -0.13 | 1.50 | 0.27 | 0.27 | 0.05 | -0.04 | -0.05 | 2.020 | 0.169 | 5.65 | 11.8 |
| 3.4 | 3.82 | 3.83 | 3.88 | 0.01 | -0.08 | -0.10 | 1.80 | 0.22 | 0.26 | 0.03 | 0.06 | -0.06 | 1.970 | 0.193 | 6.66 | 11.5 |
| 3.5 | 3.71 | 3.90 | 3.92 | -0.01 | -0.09 | -0.08 | 1.05 | 0.16 | 0.18 | 0.00 | 0.02 | -0.05 | 1.964 | 0.118 | 4.20 | 10.9 |
| 3.6 | 4.35 | 4.00 | 4.06 | -0.04 | -0.02 | -0.08 | 0.44 | 0.10 | 0.08 | -0.01 | 0.00 | -0.02 | 2.035 | 0.051 | 1.86 | 11.7 |
| 3.7 | 5.51 | 4.16 | 4.26 | -0.07 | 0.05 | -0.10 | 0.52 | 0.07 | 0.06 | -0.05 | 0.03 | -0.01 | 2.156 | 0.051 | 1.90 | 13.4 |
| 3.8 | 5.96 | 4.32 | 4.49 | -0.05 | 0.09 | -0.12 | 1.57 | 0.09 | 0.10 | -0.10 | 0.11 | -0.01 | 2.223 | 0.132 | 5.07 | 14.6 |
| 3.9 | 5.37 | 4.51 | 4.71 | -0.02 | 0.01 | -0.13 | 1.67 | 0.12 | 0.27 | -0.09 | 0.20 | -0.04 | 2.211 | 0.155 | 6.14 | 14.6 |
| 4.0 | 6.17 | 4.69 | 4.73 | -0.04 | -0.09 | -0.09 | 1.07 | 0.18 | 0.47 | -0.09 | 0.15 | -0.05 | 2.283 | 0.126 | 5.09 | 15.3 |
| 4.1 | 6.92 | 4.91 | 4.76 | -0.03 | -0.12 | -0.06 | 2.05 | 0.22 | 0.39 | -0.10 | 0.08 | 0.00 | 2.359 | 0.188 | 7.80 | 16.5 |
| 4.2 | 6.77 | 5.26 | 5.14 | -0.07 | -0.17 | -0.06 | 1.67 | 0.26 | 0.25 | -0.08 | -0.02 | 0.06 | 2.397 | 0.151 | 6.44 | 17.1 |
| 4.3 | 9.44 | 5.91 | 5.84 | -0.10 | -0.12 | -0.13 | 1.39 | 0.43 | 0.43 | -0.25 | -0.32 | 0.17 | 2.661 | 0.140 | 6.12 | 20.3 |
| 4.4 | 12.91 | 6.91 | 6.73 | 0.26 | 0.50 | -0.30 | 5.25 | 1.30 | 1.15 | -0.32 | -0.56 | 0.21 | 3.005 | 0.427 | 19.05 | 25.0 |
| 4.5 | 10.69 | 7.02 | 7.26 | 0.35 | 1.17 | -0.63 | 13.02 | 3.71 | 3.30 | 0.28 | 0.39 | 0.11 | 3.082 | 1.083 | 49.41 | 29.7 |
| 4.6 | 2.45 | 4.29 | 4.70 | -0.35 | -0.02 | -0.58 | 15.51 | 5.50 | 5.64 | 0.33 | 1.19 | -0.59 | 2.597 | 1.711 | 79.76 | 32.6 |
| 4.7 | -5.00 | 1.55 | 1.68 | -0.40 | -0.48 | 0.09 | 9.99 | 3.83 | 3.94 | -0.20 | 0.10 | -0.41 | 1.637 | 1.808 | 86.14 | 32.3 |
| 4.8 | -2.71 | 1.63 | 1.85 | -0.18 | 0.22 | -0.11 | 2.32 | 1.52 | 1.71 | -0.28 | -0.03 | -0.16 | 1.031 | 0.899 | 43.72 | 24.0 |
| 4.9 | 2.46 | 2.60 | 2.68 | -0.16 | 0.34 | -0.11 | 2.19 | 0.70 | 0.98 | -0.32 | 0.39 | -0.31 | 1.653 | 0.390 | 19.35 | 8.3 |
| 5.0 | 2.59 | 3.28 | 3.26 | -0.04 | 0.10 | 0.00 | 6.56 | 0.51 | 0.83 | -0.51 | 0.68 | -0.37 | 1.880 | 0.700 | 35.48 | 15.8 |
| 5.1 | -1.92 | 3.74 | 3.50 | 0.31 | -0.33 | 0.24 | 5.61 | 0.44 | 0.78 | -0.44 | 0.62 | -0.35 | 1.526 | 0.746 | 38.55 | 20.8 |
| 5.2 | -1.45 | 4.29 | 3.89 | 0.36 | -0.43 | 0.37 | 1.84 | 0.37 | 0.44 | -0.12 | 0.23 | -0.06 | 1.525 | 0.290 | 15.30 | 22.3 |
| 5.3 | 0.51 | 4.94 | 4.74 | 0.19 | -0.22 | 0.17 | 1.06 | 0.60 | 0.46 | 0.01 | 0.06 | 0.17 | 1.853 | 0.191 | 10.24 | 12.4 |
| 5.4 | 1.53 | 5.45 | 5.45 | 0.10 | -0.10 | -0.10 | 1.23 | 1.15 | 1.27 | -0.07 | 0.14 | -0.01 | 2.056 | 0.296 | 16.20 | 13.1 |
| 5.5 | 1.98 | 5.66 | 5.22 | 0.14 | -0.11 | 0.16 | 1.41 | 1.86 | 2.27 | -0.08 | 0.20 | -0.33 | 2.116 | 0.436 | 24.31 | 14.4 |
| 5.6 | 2.67 | 5.65 | 4.57 | 0.17 | -0.25 | 0.68 | 1.45 | 2.58 | 2.48 | -0.04 | 0.21 | -0.10 | 2.134 | 0.508 | 28.84 | 15.1 |
| 5.7 | 3.14 | 5.24 | 4.66 | 0.13 | -0.24 | 0.65 | 2.58 | 3.32 | 2.37 | 0.08 | -0.05 | 0.56 | 2.179 | 0.632 | 36.54 | 16.9 |
| 5.8 | 1.76 | 4.82 | 4.51 | -0.01 | 0.07 | 0.19 | 3.08 | 3.62 | 3.05 | 0.06 | -0.03 | 0.76 | 2.076 | 0.783 | 46.02 | 18.3 |
| 5.9 | 1.32 | 4.20 | 3.66 | -0.04 | 0.07 | 0.03 | 1.59 | 4.29 | 3.11 | -0.02 | 0.23 | 0.79 | 1.916 | 0.782 | 46.78 | 15.6 |
| 6.0 | 2.60 | 2.84 | 3.37 | -0.03 | -0.08 | -0.39 | 0.82 | 3.97 | 2.40 | -0.07 | 0.27 | 0.94 | 1.834 | 0.653 | 39.74 | 13.8 |
| 6.1 | 3.78 | 2.87 | 4.04 | -0.01 | -0.19 | -0.76 | 1.64 | 2.73 | 2.00 | -0.11 | 0.23 | 0.54 | 1.963 | 0.540 | 33.41 | 14.3 |
| 6.2 | 3.52 | 3.90 | 4.81 | 0.04 | -0.18 | -0.75 | 2.90 | 2.89 | 2.92 | -0.09 | 0.05 | 0.28 | 2.131 | 0.681 | 42.82 | 17.2 |
| 6.3 | 2.50 | 3.49 | 3.66 | 0.01 | -0.02 | -0.79 | 3.05 | 4.26 | 4.38 | -0.07 | 0.12 | -0.11 | 2.033 | 0.958 | 61.19 | 19.6 |
| 6.4 | 2.07 | 1.63 | 1.77 | -0.01 | -0.09 | -0.24 | 2.46 | 3.96 | 3.48 | -0.09 | 0.14 | -0.29 | 1.672 | 0.987 | 64.00 | 17.5 |
| 6.5 | 2.03 | 1.45 | 1.97 | -0.06 | 0.05 | -0.13 | 1.75 | 2.22 | 1.74 | -0.10 | 0.12 | 0.13 | 1.492 | 0.638 | 42.01 | 10.1 |
| 6.6 | 2.69 | 2.33 | 2.98 | -0.10 | 0.10 | -0.39 | 1.24 | 1.61 | 1.39 | -0.23 | 0.39 | 0.09 | 1.686 | 0.419 | 28.00 | 9.0 |
| 6.7 | 3.17 | 2.90 | 3.30 | 0.08 | -0.26 | -0.17 | 1.18 | 1.43 | 1.48 | -0.38 | 0.60 | -0.16 | 1.806 | 0.377 | 25.58 | 10.3 |
| 6.8 | 3.97 | 3.77 | 3.81 | 0.26 | -0.54 | 0.20 | 0.88 | 1.49 | 1.23 | -0.18 | 0.24 | 0.22 | 1.985 | 0.303 | 20.87 | 12.0 |
| 6.9 | 5.31 | 4.17 | 4.56 | 0.04 | -0.29 | -0.19 | 1.64 | 2.28 | 1.60 | -0.11 | 0.10 | 0.72 | 2.203 | 0.417 | 29.17 | 15.8 |
| 7.0 | 5.14 | 4.02 | 4.84 | 0.16 | -0.52 | -0.70 | 3.39 | 2.58 | 2.22 | -0.42 | 0.36 | 0.51 | 2.244 | 0.608 | 43.14 | 18.0 |
| 7.1 | 3.99 | 4.41 | 4.99 | 0.44 | -0.82 | -0.68 | 3.30 | 2.84 | 2.94 | -0.15 | -0.27 | 0.08 | 2.220 | 0.681 | 49.03 | 18.1 |
| 7.2 | 4.65 | 4.44 | 4.41 | 0.21 | -0.14 | -0.37 | 2.53 | 3.62 | 3.30 | -0.14 | -0.56 | 0.17 | 2.235 | 0.705 | 51.46 | 18.6 |
| 7.3 | 6.13 | 4.32 | 4.96 | 0.52 | 0.10 | -0.67 | 3.39 | 4.27 | 3.35 | -0.25 | -0.13 | 0.19 | 2.392 | 0.767 | 56.75 | 21.3 |
| 7.4 | 6.72 | 3.81 | 4.85 | 0.65 | -0.03 | -0.21 | 5.92 | 5.27 | 4.99 | 0.18 | 0.02 | -0.08 | 2.507 | 1.075 | 80.65 | 25.6 |
| 7.5 | 4.09 | 2.30 | 2.83 | 0.31 | -0.11 | -0.13 | 9.14 | 5.82 | 5.72 | 0.42 | 0.05 | 0.70 | 2.304 | 1.496 | 113.70 | 29.5 |
| 7.6 | -0.58 | 0.93 | 1.44 | 0.10 | -0.15 | -0.73 | 7.41 | 4.88 | 4.13 | 0.24 | 0.00 | 0.84 | 1.747 | 1.567 | 120.67 | 29.5 |
| 7.7 | -0.33 | 0.89 | 1.99 | 0.19 | -0.15 | -1.08 | 3.64 | 3.50 | 2.76 | 0.16 | 0.02 | 0.83 | 1.459 | 1.130 | 88.22 | 22.5 |
| 7.8 | 1.55 | 2.08 | 3.06 | 0.24 | -0.22 | -1.49 | 2.42 | 2.80 | 2.04 | 0.25 | 0.04 | 0.74 | 1.662 | 0.729 | 57.63 | 15.3 |
| 7.9 | 3.65 | 3.48 | 5.16 | 0.23 | -0.35 | -2.17 | 2.64 | 4.14 | 2.43 | 0.44 | -0.04 | 0.47 | 2.147 | 0.715 | 57.23 | 19.1 |
| 8.0 | 5.13 | 1.94 | 6.16 | -0.10 | -0.56 | -2.43 | 5.02 | 6.75 | 5.84 | 0.68 | -0.29 | -0.55 | 2.424 | 1.211 | 98.21 | 28.4 |
| 8.1 | 3.15 | -1.27 | 2.80 | -0.60 | -0.10 | -2.24 | 8.00 | 5.68 | 8.01 | 0.43 | -1.09 | -1.04 | 2.116 | 1.708 | 140.24 | 36.6 |
| 8.2 | 0.19 | -1.30 | 0.88 | -0.59 | 0.99 | -2.24 | 6.73 | 3.53 | 7.17 | -0.08 | -0.55 | -2.38 | 1.693 | 1.716 | 142.61 | 41.6 |
| 8.3 | 1.13 | -1.32 | -1.68 | -0.37 | 0.85 | 0.12 | 5.69 | 2.83 | 6.38 | -0.31 | 0.38 | -3.08 | 1.480 | 1.678 | 141.14 | 41.6 |
| 8.4 | 0.12 | -0.96 | -2.07 | -0.09 | 0.25 | 1.02 | 7.16 | 1.51 | 2.90 | -0.42 | 0.75 | -1.09 | 1.227 | 1.572 | 133.88 | 37.9 |
| 8.5 | -1.89 | -0.01 | -0.30 | 0.17 | -0.32 | 0.23 | 5.94 | 1.04 | 1.66 | -0.27 | 0.50 | -0.33 | 1.059 | 1.361 | 117.27 | 27.1 |
| 8.6 | -1.86 | 0.66 | 0.82 | 0.18 | -0.27 | -0.27 | 4.37 | 0.96 | 1.52 | -0.02 | 0.00 | -0.28 | 1.039 | 1.098 | 95.67 | 19.3 |
| 8.7 | -1.71 | 1.22 | 1.73 | 0.01 | 0.07 | -0.64 | 3.83 | 1.09 | 1.75 | 0.03 | 0.01 | -0.47 | 1.157 | 0.961 | 84.70 | 18.3 |
| 8.8 | -1.73 | 1.65 | 2.34 | -0.08 | 0.14 | -0.77 | 2.81 | 1.33 | 2.43 | -0.06 | 0.25 | -0.92 | 1.239 | 0.884 | 78.87 | 20.1 |
| 8.9 | -0.79 | 1.82 | 1.92 | 0.01 | -0.11 | -0.22 | 2.11 | 1.76 | 3.36 | -0.23 | 0.52 | -1.43 | 1.339 | 0.900 | 81.16 | 18.5 |
| 9.0 | -0.08 | 1.90 | 1.38 | 0.15 | -0.48 | 0.45 | 2.35 | 1.98 | 2.90 | -0.11 | 0.32 | -0.83 | 1.361 | 0.885 | 80.77 | 16.4 |
| 9.1 | 0.10 | 1.86 | 1.82 | 0.07 | -0.49 | 0.10 | 2.58 | 2.43 | 2.78 | -0.11 | -0.04 | -0.18 | 1.441 | 0.902 | 83.22 | 16.7 |
| 9.2 | 0.26 | 1.58 | 2.03 | 0.23 | -0.27 | -0.41 | 2.91 | 2.53 | 3.08 | -0.16 | -0.21 | -0.14 | 1.485 | 0.956 | 89.13 | 17.4 |
| 9.3 | -0.13 | 1.65 | 2.06 | 0.31 | -0.10 | -0.77 | 3.23 | 2.73 | 3.53 | 0.05 | -0.11 | -0.26 | 1.512 | 1.047 | 98.66 | 20.2 |
| 9.4 | -0.54 | 1.24 | 2.06 | 0.23 | -0.20 | -1.41 | 2.90 | 3.17 | 3.89 | 0.22 | -0.13 | -0.60 | 1.478 | 1.124 | 107.07 | 23.9 |
| 9.5 | -0.46 | 0.60 | 1.67 | -0.09 | 0.14 | -1.47 | 2.57 | 3.24 | 5.19 | 0.43 | -0.47 | -2.05 | 1.470 | 1.247 | 120.11 | 27.0 |
| 9.6 | -0.23 | -0.13 | -0.40 | -0.57 | 0.79 | 0.07 | 2.56 | 2.78 | 5.30 | -0.12 | 0.33 | -2.63 | 1.286 | 1.380 | 134.27 | 27.8 |
| 9.7 | -0.62 | -0.24 | -1.47 | 0.13 | -0.32 | 1.03 | 2.85 | 2.01 | 3.89 | -0.66 | 1.08 | -1.88 | 1.059 | 1.378 | 135.45 | 26.9 |
| 9.8 | -0.99 | 0.09 | -1.22 | 0.52 | -0.91 | 1.04 | 2.30 | 1.45 | 2.44 | -0.07 | 0.11 | -1.01 | 0.859 | 1.203 | 119.45 | 26.4 |
| 9.9 | -0.98 | 0.47 | -0.58 | 0.26 | -0.45 | 0.78 | 1.84 | 1.36 | 2.00 | 0.18 | -0.28 | -0.76 | 0.838 | 1.034 | 103.70 | 25.0 |
| 10.0 | -0.68 | 0.65 | -0.13 | 0.14 | -0.26 | 0.63 | 1.33 | 1.35 | 1.80 | 0.16 | -0.23 | -0.62 | 0.848 | 0.880 | 89.17 | 21.8 |
| 10.1 | -0.19 | 0.75 | 0.10 | 0.08 | -0.20 | 0.52 | 1.25 | 1.36 | 1.90 | 0.18 | -0.24 | -0.63 | 0.933 | 0.805 | 82.39 | 16.8 |
| 10.2 | 0.02 | 0.84 | 0.09 | -0.02 | -0.06 | 0.56 | 1.44 | 1.31 | 1.81 | 0.15 | -0.25 | -0.59 | 0.967 | 0.787 | 81.33 | 15.0 |
| 10.3 | -0.02 | 0.95 | 0.28 | -0.05 | 0.04 | 0.50 | 1.53 | 1.28 | 1.51 | 0.05 | -0.13 | -0.44 | 0.974 | 0.740 | 77.23 | 13.9 |
| 10.4 | -0.14 | 1.13 | 0.86 | -0.01 | 0.02 | 0.27 | 1.42 | 1.32 | 1.53 | 0.01 | -0.03 | -0.42 | 1.041 | 0.683 | 72.03 | 12.4 |
| 10.5 | -0.03 | 1.15 | 0.96 | 0.04 | -0.04 | 0.21 | 1.12 | 1.53 | 2.22 | -0.02 | 0.06 | -0.73 | 1.108 | 0.731 | 77.77 | 13.2 |
| 10.6 | 0.26 | 1.04 | 0.43 | 0.09 | -0.15 | 0.47 | 0.98 | 1.53 | 2.39 | 0.02 | 0.03 | -0.81 | 1.074 | 0.760 | 81.70 | 12.8 |
| 10.7 | 0.64 | 0.97 | 0.05 | 0.07 | -0.14 | 0.67 | 1.02 | 1.53 | 2.16 | 0.07 | -0.04 | -0.75 | 1.053 | 0.745 | 80.75 | 12.3 |
| 10.8 | 0.81 | 0.94 | 0.01 | 0.03 | -0.14 | 0.78 | 1.47 | 1.35 | 1.67 | 0.08 | -0.03 | -0.51 | 1.047 | 0.714 | 78.19 | 13.1 |
| 10.9 | 0.45 | 1.10 | 0.27 | 0.01 | -0.19 | 0.70 | 1.55 | 1.30 | 1.46 | 0.07 | -0.07 | -0.35 | 1.042 | 0.690 | 76.26 | 12.7 |
| 11.0 | 0.52 | 1.18 | 0.46 | -0.01 | -0.12 | 0.64 | 1.34 | 1.33 | 1.45 | 0.06 | -0.15 | -0.29 | 1.065 | 0.645 | 71.90 | 10.9 |
| 11.1 | 0.63 | 1.31 | 0.55 | -0.02 | -0.08 | 0.56 | 1.40 | 1.38 | 1.45 | 0.03 | -0.11 | -0.24 | 1.110 | 0.636 | 71.52 | 10.2 |
| 11.2 | 0.67 | 1.31 | 0.63 | -0.01 | -0.07 | 0.51 | 1.43 | 1.64 | 1.48 | 0.02 | -0.11 | -0.26 | 1.144 | 0.662 | 75.18 | 10.2 |
| 11.3 | 0.75 | 1.04 | 0.64 | -0.01 | -0.07 | 0.50 | 1.53 | 1.65 | 1.52 | 0.00 | -0.09 | -0.26 | 1.134 | 0.691 | 79.17 | 10.7 |
| 11.5 | 0.51 | 1.02 | 0.65 | 0.08 | -0.06 | 0.50 | 1.71 | 1.52 | 1.44 | 0.00 | -0.13 | -0.23 | 1.105 | 0.704 | 82.11 | 11.3 |
| 12.0 | 0.36 | 1.11 | 0.66 | 0.04 | -0.05 | 0.52 | 1.15 | 1.34 | 1.34 | 0.03 | -0.13 | -0.10 | 1.042 | 0.613 | 74.62 | 10.0 |
| 12.5 | 0.48 | 1.04 | 0.58 | 0.04 | 0.09 | 0.56 | 1.20 | 1.43 | 1.43 | 0.05 | -0.04 | -0.01 | 1.054 | 0.642 | 81.30 | 10.6 |
| 13.0 | 0.73 | 1.16 | 0.85 | -0.01 | 0.02 | 0.46 | 1.13 | 1.69 | 1.35 | 0.07 | -0.01 | 0.30 | 1.135 | 0.612 | 80.67 | 8.6 |
| 13.5 | 0.65 | 0.67 | 0.72 | -0.02 | 0.00 | 0.16 | 1.15 | 1.56 | 1.37 | -0.01 | -0.03 | 0.30 | 1.049 | 0.648 | 88.72 | 9.2 |
| 14.0 | 0.66 | 0.77 | 0.68 | -0.02 | 0.03 | 0.05 | 1.11 | 1.19 | 1.13 | 0.02 | -0.04 | 0.10 | 1.012 | 0.566 | 80.26 | 7.4 |
| 14.5 | 0.69 | 0.86 | 0.82 | -0.05 | 0.01 | 0.07 | 0.96 | 1.04 | 1.00 | -0.01 | -0.09 | 0.10 | 1.015 | 0.492 | 72.29 | 5.7 |
| 15.0 | 0.81 | 0.94 | 0.91 | 0.01 | 0.04 | 0.07 | 0.93 | 0.88 | 0.88 | -0.02 | 0.01 | 0.04 | 1.036 | 0.433 | 65.90 | 4.4 |
| 15.5 | 0.80 | 0.88 | 0.85 | -0.01 | 0.02 | 0.02 | 0.88 | 0.84 | 0.96 | -0.01 | 0.04 | -0.05 | 1.017 | 0.439 | 68.96 | 4.5 |
| 16.0 | 0.95 | 1.03 | 0.87 | 0.03 | -0.03 | 0.11 | 0.79 | 0.86 | 0.89 | 0.00 | -0.02 | -0.03 | 1.053 | 0.401 | 65.10 | 3.8 |
| 16.5 | 0.90 | 1.08 | 0.97 | 0.06 | 0.03 | 0.08 | 1.08 | 0.94 | 1.01 | -0.04 | 0.01 | 0.02 | 1.093 | 0.461 | 77.16 | 4.9 |
| 17.0 | 0.89 | 1.02 | 0.95 | 0.02 | 0.00 | 0.06 | 0.92 | 0.87 | 0.81 | 0.00 | 0.03 | 0.03 | 1.059 | 0.409 | 70.44 | 3.9 |
| 17.5 | 1.10 | 1.19 | 1.21 | 0.01 | -0.02 | 0.04 | 0.70 | 0.83 | 0.80 | 0.05 | 0.01 | 0.00 | 1.133 | 0.342 | 60.60 | 2.9 |
| 18.0 | 0.98 | 1.19 | 1.15 | -0.01 | -0.01 | 0.10 | 0.75 | 0.85 | 0.83 | 0.01 | 0.00 | 0.01 | 1.113 | 0.364 | 66.45 | 3.2 |
| 18.5 | 1.07 | 1.22 | 1.18 | 0.04 | 0.02 | 0.09 | 0.84 | 0.83 | 0.95 | -0.01 | -0.02 | -0.02 | 1.141 | 0.382 | 71.63 | 3.6 |
| 19.0 | 1.31 | 1.39 | 1.25 | -0.03 | 0.02 | 0.05 | 0.76 | 0.86 | 0.82 | 0.01 | 0.01 | 0.05 | 1.196 | 0.339 | 65.31 | 3.1 |
| 19.5 | 1.43 | 1.50 | 1.39 | 0.01 | 0.01 | 0.06 | 0.84 | 0.95 | 0.91 | 0.00 | 0.00 | -0.01 | 1.251 | 0.359 | 71.04 | 3.7 |
| 20.0 | 1.62 | 1.58 | 1.50 | 0.05 | 0.01 | 0.07 | 1.03 | 1.08 | 0.98 | 0.03 | 0.02 | -0.09 | 1.312 | 0.393 | 79.60 | 4.6 |
| 20.5 | 1.70 | 1.62 | 1.60 | 0.06 | 0.01 | 0.24 | 1.36 | 1.26 | 1.37 | -0.01 | 0.08 | 0.03 | 1.370 | 0.486 | 100.96 | 6.4 |
| 21.0 | 1.51 | 1.65 | 1.69 | -0.10 | -0.09 | 0.29 | 2.23 | 1.96 | 1.73 | -0.03 | 0.01 | 0.11 | 1.444 | 0.683 | 145.37 | 10.4 |
| 21.5 | 1.00 | 0.99 | 1.11 | 0.07 | -0.07 | 0.11 | 1.83 | 1.40 | 1.70 | 0.00 | 0.01 | 0.17 | 1.219 | 0.675 | 147.02 | 9.4 |
| 22.0 | 0.81 | 1.18 | 1.13 | -0.11 | -0.10 | -0.02 | 1.87 | 1.79 | 1.76 | 0.01 | -0.11 | 0.18 | 1.250 | 0.723 | 161.15 | 10.6 |

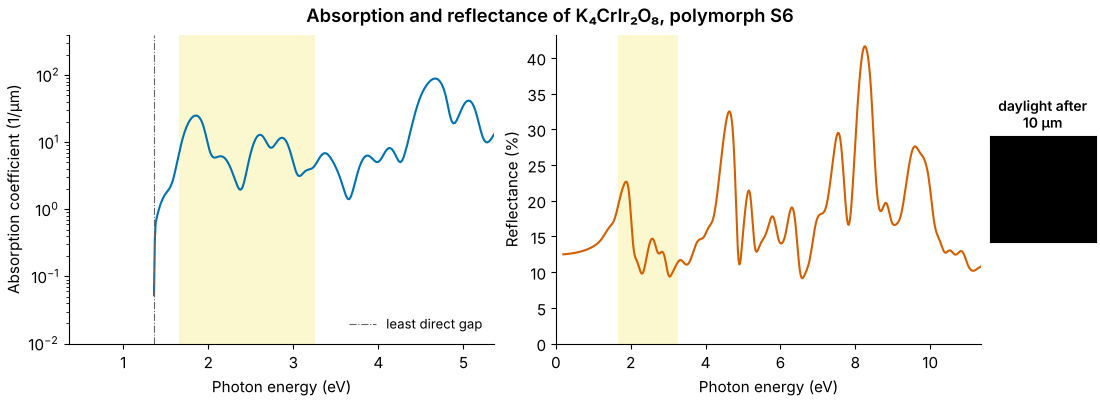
The absorption coefficient of the mean permittivity (left), and the reflectance face on as a mean over polarisations, smoothed by 0.05 eV (middle), moved up by 0.79 eV to HSE06's gap. Yellow marks the visible range. The square is the colour of daylight after 10 µm of the crystal, with no loss to reflection.

Daylight that has passed 10 µm of the crystal has the CIELAB coordinates L* 0, a* 0, b* 0, which is black. With no shift it has L* 0, a* 0, b* 0, which is black. Daylight and the eye are the CIE's standards, D65 and the observer of 1931.

These are the most prominent peaks of the mean ε₂ between bands below 11 eV, after smoothing by 0.1 eV. The shares are those of the transitions within 0.25 eV of each, by the shells on which they start and end.

| Energy (eV) | ε₂ | Largest shares |
| --- | --- | --- |
| 1.80 | 4.46 | Ir d → Ir d 43%, O p → Ir d 21% and Ir d → O p 19% |
| 4.60 | 6.84 | O p → Cr d 33%, Ir d → Ir d 18% and O p → O p 16% |
| 6.30 | 3.29 | O p → Cr d 31%, O p → O p 21% and O p → Ir d 9% |
| 7.50 | 5.78 | O p → Cr d 31% and O p → O p 18% |
| 8.12 | 6.19 | O p → Cr d 21%, O p → O p 19% and O p → Ir d 18% |
| 9.50 | 3.48 | O p → Ir d 17%, O p → O p 17% and O p → Cr d 12% |

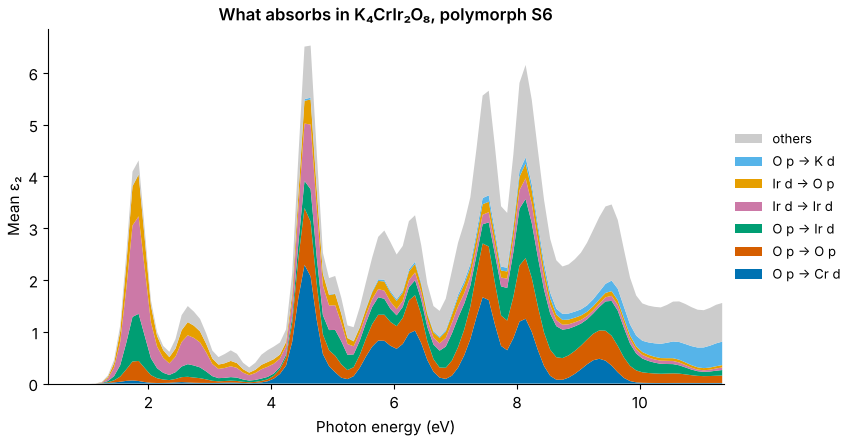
The mean ε₂, moved up by 0.79 eV to HSE06's gap, smoothed by 0.1 eV and split by the shells on which its transitions start and end. The shares are those at the coarser mesh's points, by the states' weights in the atoms' spheres.

#### Energy loss and films

A fast electron loses energy in proportion to −Im(1/ε), which peaks at a plasmon, where ε₁ passes through zero. A peak at which ε₁ stays far from zero comes from transitions between bands, and the main plasmon can lie above the range shown. Local fields, which are left out, move such peaks, and transitions above 30 eV count here only by their static part.

A free-standing film of thickness d passes the share |(1 − r²) e^(iδ) / (1 − r² e^(2iδ))|² of the light, with r = (√ε − 1)/(√ε + 1) and δ = 2π √ε d/λ. The table gives it in %, for the mean permittivity.

| Wavelength (nm) | 50 nm | 200 nm | 1000 nm |
| --- | --- | --- | --- |
| 193 | 4.7 | 0.0 | 0.0 |
| 248 | 14.8 | 0.1 | 0.0 |
| 355 | 55.5 | 33.4 | 1.0 |
| 405 | 60.9 | 47.0 | 3.6 |
| 486 | 37.4 | 8.8 | 0.0 |
| 589 | 58.6 | 25.8 | 0.2 |
| 656 | 24.2 | 0.8 | 0.0 |
| 1064 | 75.5 | 85.9 | 67.8 |
| 1550 | 88.2 | 58.5 | 80.6 |
| 2500 | 95.3 | 64.9 | 69.8 |

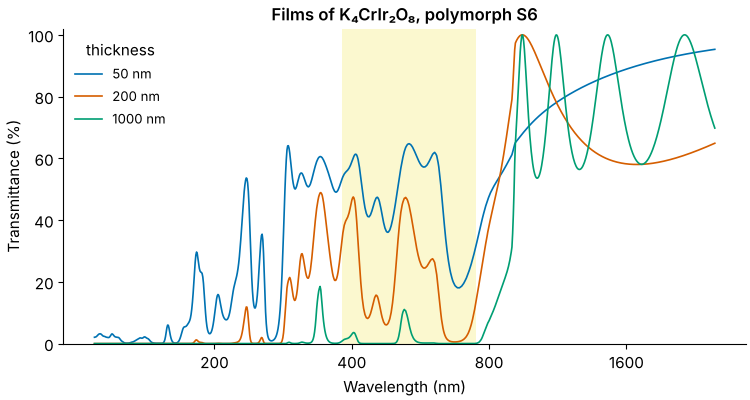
The transmittance of free-standing films of fine grains, with their interference fringes, moved up by 0.79 eV to HSE06's gap. Yellow marks the visible range.

#### Refractive index

Under the gap the principal indices are the roots of the tensor's eigenvalues, and the birefringence is the greatest less the least. The lattice's part, which lowers the index in the infrared, is left out.

| Wavelength (nm) | Least | Middle | Greatest | Mean | Birefringence |
| --- | --- | --- | --- | --- | --- |
| 1064 | 1.863 | 1.952 | 2.865 | 2.227 | 1.003 |
| 1550 | 1.836 | 1.921 | 2.670 | 2.142 | 0.834 |
| 2500 | 1.826 | 1.910 | 2.598 | 2.112 | 0.772 |
| 5000 | 1.823 | 1.905 | 2.570 | 2.099 | 0.747 |

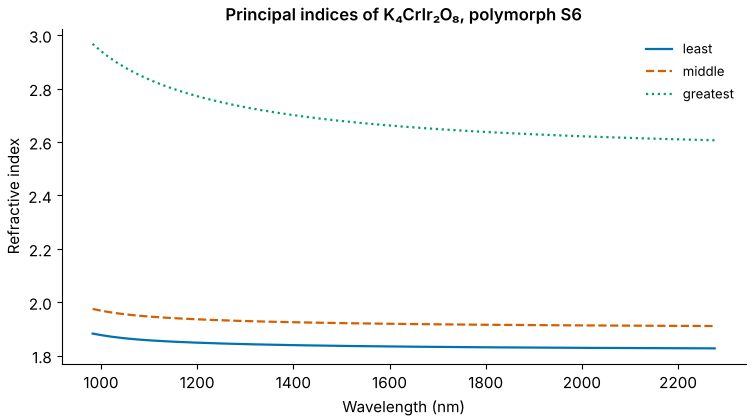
The three principal refractive indices where the crystal doesn't absorb by direct transitions, moved up by 0.79 eV to HSE06's gap. The lattice's part is left out.

Up to 1.02 eV the mean permittivity fits Sellmeier's form n² = 3.4778 + 1.0229 λ²/(λ² − 0.43854), with λ in µm, and misses by 2.8e-04 as a root mean square. From it come the group index, n − λ dn/dλ, and the dispersion of the group velocity, λ³/(2πc²) d²n/dλ². The lattice's part, which turns the dispersion negative in the infrared, is left out.

| Wavelength (nm) | Index | Group index | Dispersion (fs²/mm) |
| --- | --- | --- | --- |
| 1550 | 2.175 | 2.303 | 1352 |
| 2500 | 2.140 | 2.178 | 564 |

#### As a solar absorber

A film of thickness d with a mirror behind it absorbs the share 1 − exp(−2αd) of each energy in the standard spectrum AM1.5G (ASTM G173, 1000 W/m²), which gives its short-circuit current J. Its dark current is taken as the emission of a perfect absorber with its gap of 1.3559 eV, without spin–orbit coupling, at 300 K: J₀ = 2πq (kT)³ (x² + 2x + 2) exp(−x)/(h³c²) = 1.30e-17 mA/cm², with q the electron's charge and x the gap over kT. So a weak edge lowers the current, and isn't allowed to raise the open-circuit voltage, V = kT ln(J/J₀ + 1)/q. The efficiency is the greatest power on the diode's curve, J × V × the fill factor, over the sunlight's. All the sunlight above the gap would give 34.5 mA/cm² and 33.6%, which is Shockley and Queisser's limit. Defects, reflection and transport are left out.

| Thickness (nm) | J (mA/cm²) | Share of the light above the gap (%) | V (V) | Fill factor | Efficiency (%) |
| --- | --- | --- | --- | --- | --- |
| 50 | 15.81 | 46 | 1.076 | 0.889 | 15.1 |
| 100 | 21.82 | 63 | 1.085 | 0.889 | 21.0 |
| 200 | 27.01 | 78 | 1.090 | 0.890 | 26.2 |
| 500 | 31.60 | 92 | 1.094 | 0.890 | 30.8 |
| 1000 | 33.33 | 97 | 1.096 | 0.890 | 32.5 |
| 2000 | 34.00 | 99 | 1.096 | 0.890 | 33.2 |
| 5000 | 34.21 | 99 | 1.096 | 0.890 | 33.4 |

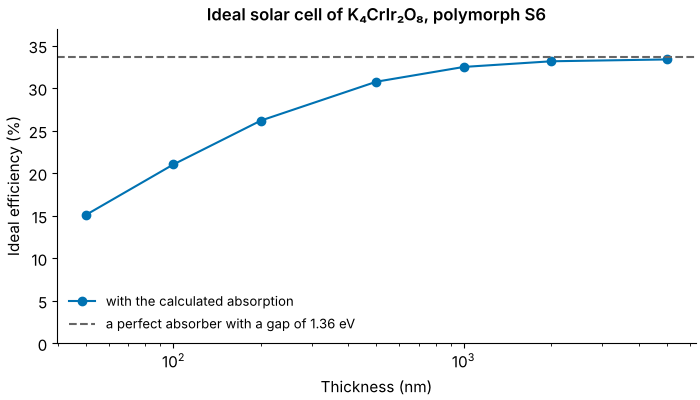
An ideal solar cell's efficiency against the film's thickness, with two passes of the light and a perfect absorber's dark current.

#### Error bars

Each value was found again from the coarser mesh's spectrum, and its error bar is the size of the change. That covers the sampling of the Brillouin zone alone. The last column has each value with r²SCAN+rVV10+U's own gap, and so shows how much it hangs on the functional. Neither covers excitons, local fields or the lattice's motion.

|  | Finer mesh | Coarser mesh | ± | With no shift |
| --- | --- | --- | --- | --- |
| Mean electronic permittivity after the shift | 4.500 | 4.496 | 0.005 | 5.432 |
| Least principal permittivity | 3.318 | 3.313 | 0.005 | 3.635 |
| Greatest principal permittivity | 6.558 | 6.568 | 0.011 | 8.658 |
| Mean index at 1064 nm | 2.2268 | 2.2240 | 0.0027 | – |
| Birefringence at 1064 nm without local fields | 1.0025 | 1.0135 | 0.0109 | – |
| Energy at which absorption first reaches 1 per µm (eV) | 1.419 | 1.424 | 0.005 | 0.760 |
| Absorption 0.5 eV above the least direct gap (1/µm) | 24.96 | 21.30 | 3.66 | 13.93 |
| Absorption 1 eV above the least direct gap (1/µm) | 2.01 | 1.90 | 0.10 | 1.28 |
| Ideal solar efficiency of a 500 nm film (%) | 30.76 | 30.35 | 0.42 | 15.48 |
| Ideal solar efficiency of a 2 µm film (%) | 33.16 | 33.15 | 0.01 | 17.30 |
| Solar limit of a perfect absorber with the same gap (%) | 33.65 | 33.65 | 0.00 | 17.71 |
| Reflectance at 589 nm (%) | 11.81 | 15.19 | 3.39 | 13.15 |

#### Limits

HSE06's gap rests on a 2×1×1 mesh alone and has no error bar, because on the other mesh its spins ended in another state.

The band edges were sought only at the meshes' points, so the gaps are upper limits, which the error bars don't cover.

The shift rests on HSE06. Another hybrid can give another gap, which the error bars don't cover.

Local fields differ between the axes, so they can change the birefringence by far more than its error bar here. A self-consistent response to a field includes them, and this spectrum doesn't.

Gaussians at a few k-points give the absorption just above the edge as separate bumps, and what they spill under the least direct gap is cut from ε₂ but kept in ε₁. So the onset and any thin film's efficiency are rough.

Transitions within an open shell (d–d or f–f), which are weak but can set a crystal's colour, aren't described by independent electrons. Nor are the multiplets and the pull of a hole left in such a shell, so an edge that starts on one is rough.



Not in the ±: spin–orbit coupling seems to widen the gap by so much that its run probably ended in another spin state, so the gap with that change is unreliable.

Further known sources of error: the limited number of empty bands; the electrons' incomplete convergence.

## Carrier masses of K4CrIr2O8 (S6)

The bands are VASP's, in r²SCAN, with a Hubbard U where the polymorph has one.

The values are those of state S6, which stands for the polymorph.

### The bands

The cell, in Å, is the one relaxed in r²SCAN+rVV10, with 30 atoms. Tensors below are in its Cartesian frame, directions in square brackets are the nearest short multiples of its vectors, within 8°, and k-points are fractions of its reciprocal vectors.

```
    5.4381     0.0196    -0.0130
   -0.0115     8.6049    -0.1880
   -0.2619    -2.6662    11.2527
```

The density was found in r²SCAN+U without spin–orbit coupling, in VASP, with plane waves to 500 eV on a 5×3×3 mesh. rVV10, which serves the forces, is left out. U − J is 2.1 eV on Ir d, as fixed by matching HSE06's moment in this compound. In the run that relaxed it, with no Hubbard term, the cell was a metal. The moments were started opposed, as in the lowest of the calculated orders that fit this cell, with a net 0 μB, and the cell ended with 0.0. That state is kept at every temperature.

VASP printed these iterations, with the energy, its change and the residuals:

```
       N       E                     dE             d eps       ncg     rms          rms(c)
DAV:   1     0.607980273449E+04    0.60798E+04   -0.11559E+05 16176   0.170E+03
DAV:   2     0.795605060175E+03   -0.52842E+04   -0.51226E+04 24576   0.913E+02
DAV:   3    -0.425821416720E+03   -0.12214E+04   -0.11664E+04 29440   0.498E+02
DAV:   4    -0.611942256808E+03   -0.18612E+03   -0.17782E+03 29440   0.200E+02
DAV:   5    -0.638331134674E+03   -0.26389E+02   -0.24969E+02 29432   0.873E+01
DAV:   6    -0.644303889710E+03   -0.59728E+01   -0.56313E+01 29440   0.289E+01    0.148E+02
DAV:   7    -0.449032933118E+03    0.19527E+03   -0.18376E+02 24752   0.814E+01    0.108E+02
DAV:   8    -0.452333472768E+03   -0.33005E+01   -0.28104E+02 27872   0.665E+01    0.949E+01
DAV:   9    -0.452580034056E+03   -0.24656E+00   -0.29324E+01 26768   0.372E+01    0.732E+01
DAV:  10    -0.448453356208E+03    0.41267E+01   -0.21787E+01 26280   0.213E+01    0.477E+01
DAV:  11    -0.447438918421E+03    0.10144E+01   -0.73363E+00 25648   0.240E+01    0.164E+01
DAV:  12    -0.447639063398E+03   -0.20014E+00   -0.20482E+00 26576   0.911E+00    0.557E+00
DAV:  13    -0.447613044850E+03    0.26019E-01   -0.64121E-01 26712   0.387E+00    0.509E+00
DAV:  14    -0.447640122560E+03   -0.27078E-01   -0.64509E-01 26792   0.446E+00    0.207E+00
DAV:  15    -0.447638616266E+03    0.15063E-02   -0.81999E-02 25408   0.176E+00    0.233E+00
DAV:  16    -0.447641597916E+03   -0.29817E-02   -0.14045E-01 24560   0.174E+00    0.152E+00
DAV:  17    -0.447647002382E+03   -0.54045E-02   -0.54555E-02 26744   0.861E-01    0.133E+00
DAV:  18    -0.447658364683E+03   -0.11362E-01   -0.68778E-02 23968   0.693E-01    0.110E+00
DAV:  19    -0.447669843808E+03   -0.11479E-01   -0.68705E-02 25016   0.777E-01    0.968E-01
DAV:  20    -0.447680752874E+03   -0.10909E-01   -0.37589E-02 25504   0.846E-01    0.714E-01
DAV:  21    -0.447685225779E+03   -0.44729E-02   -0.16843E-02 26104   0.718E-01    0.688E-01
DAV:  22    -0.447687237644E+03   -0.20119E-02   -0.61027E-03 24920   0.389E-01    0.456E-01
DAV:  23    -0.447688059206E+03   -0.82156E-03   -0.25494E-03 23496   0.216E-01    0.292E-01
DAV:  24    -0.447688099627E+03   -0.40421E-04   -0.82720E-04 19728   0.241E-01    0.154E-01
DAV:  25    -0.447688234443E+03   -0.13482E-03   -0.47955E-04 17680   0.153E-01    0.771E-02
DAV:  26    -0.447688261981E+03   -0.27538E-04   -0.11276E-04 11256   0.832E-02    0.549E-02
DAV:  27    -0.447688270795E+03   -0.88139E-05   -0.11283E-04 11568   0.988E-02    0.827E-02
DAV:  28    -0.447688297518E+03   -0.26723E-04   -0.52148E-05  9672   0.107E-01    0.434E-02
DAV:  29    -0.447688319514E+03   -0.21996E-04   -0.55174E-05 10264   0.683E-02    0.311E-02
DAV:  30    -0.447688330177E+03   -0.10663E-04   -0.64868E-05 10232   0.846E-02    0.227E-02
DAV:  31    -0.447688343449E+03   -0.13271E-04   -0.37176E-05  9568   0.747E-02    0.127E-02
DAV:  32    -0.447688351198E+03   -0.77494E-05   -0.30884E-05  9568   0.641E-02    0.864E-03
DAV:  33    -0.447688354724E+03   -0.35263E-05   -0.25778E-05  9520   0.596E-02
   1 F= -.44768835E+03 E0= -.44768835E+03  d E =-.193994E-15  mag=    -0.0001
```

Transport needs the bands' slopes within a few kT of each edge, which a uniform mesh smooths over where a valley is narrow. So the levels were found on an 8×6×4 mesh. No band bends sharply enough near an edge to need a finer spacing there. The mesh has 100 distinct k-points. 10 valence and 16 conduction levels come within 1.2 eV of the edges, and BoltzTraP2 fitted each by a Fourier series that reaches 92 Å in real space. The density, the levels and the fit took 7370 s on 16 CPUs (AMD EPYC).

These are the levels in eV that VASP returned at those k-points, beginning with the nearest to either edge. V1 is the highest valence level and C1 the lowest conduction level.

| k | V3 | V2 | V1 | C1 | C2 | C3 |
| --- | --- | --- | --- | --- | --- | --- |
| (0.5, 0, 0.5) | 3.6241 | 3.7060 | 3.7272 | 4.2853 | 4.2920 | 4.3307 |
| (0.375, 0.167, −0.25) | 3.6242 | 3.7218 | 3.7388 | 4.3187 | 4.3213 | 4.3463 |
| (0.5, 0, 0.25) | 3.6214 | 3.7083 | 3.7274 | 4.2891 | 4.2928 | 4.3299 |
| (0.375, 0.167, 0.5) | 3.6285 | 3.7193 | 3.7384 | 4.3182 | 4.3209 | 4.3477 |
| (0.375, 0.333, 0.5) | 3.6300 | 3.7175 | 3.7380 | 4.3361 | 4.3377 | 4.3530 |
| (0.375, 0.167, 0) | 3.6231 | 3.7222 | 3.7378 | 4.3206 | 4.3228 | 4.3467 |
| (0.375, 0.333, −0.25) | 3.6268 | 3.7191 | 3.7377 | 4.3381 | 4.3384 | 4.3533 |
| (0.375, 0.167, 0.25) | 3.6273 | 3.7197 | 3.7374 | 4.3202 | 4.3223 | 4.3480 |
| (0.375, 0.333, 0.25) | 3.6304 | 3.7160 | 3.7369 | 4.3375 | 4.3384 | 4.3527 |
| (0.375, 0.333, 0) | 3.6271 | 3.7176 | 3.7367 | 4.3380 | 4.3408 | 4.3529 |
| (0.5, 0.5, 0.5) | 3.6121 | 3.7027 | 3.7356 | 4.3251 | 4.3256 | 4.3487 |
| (0.5, 0.5, 0.25) | 3.6109 | 3.7012 | 3.7349 | 4.3257 | 4.3264 | 4.3490 |
| (0.5, 0, 0) | 3.6188 | 3.7104 | 3.7275 | 4.2930 | 4.2937 | 4.3292 |
| (0.5, 0.5, 0) | 3.6096 | 3.6996 | 3.7343 | 4.3263 | 4.3272 | 4.3485 |
| (0.5, 0.333, 0.5) | 3.6150 | 3.7037 | 3.7337 | 4.3156 | 4.3168 | 4.3369 |
| (0.5, 0.333, −0.25) | 3.6129 | 3.7046 | 3.7335 | 4.3173 | 4.3179 | 4.3389 |
| (0.5, 0.167, 0.5) | 3.6210 | 3.7053 | 3.7295 | 4.2945 | 4.2994 | 4.3310 |
| (0.5, 0.333, 0.25) | 3.6139 | 3.7014 | 3.7327 | 4.3166 | 4.3177 | 4.3387 |
| (0.5, 0.333, 0) | 3.6118 | 3.7024 | 3.7325 | 4.3182 | 4.3189 | 4.3397 |
| (0.5, 0.167, 0.25) | 3.6192 | 3.7049 | 3.7288 | 4.2970 | 4.2998 | 4.3330 |
| (0.375, 0, −0.25) | 3.6241 | 3.7233 | 3.7304 | 4.3062 | 4.3115 | 4.3434 |
| (0.375, 0, 0) | 3.6225 | 3.7255 | 3.7300 | 4.3109 | 4.3114 | 4.3430 |
| (0.5, 0.167, −0.25) | 3.6181 | 3.7082 | 3.7299 | 4.2985 | 4.3003 | 4.3307 |
| (0.375, 0, 0.5) | 3.6269 | 3.7218 | 3.7298 | 4.3069 | 4.3115 | 4.3441 |
| (0.375, 0, 0.25) | 3.6252 | 3.7240 | 3.7294 | 4.3109 | 4.3121 | 4.3436 |
| (0.5, 0.167, 0) | 3.6164 | 3.7078 | 3.7292 | 4.3009 | 4.3010 | 4.3323 |
| (0.375, 0.5, 0.5) | 3.6291 | 3.7186 | 3.7291 | 4.3396 | 4.3407 | 4.3617 |
| (0.375, 0.5, 0.25) | 3.6294 | 3.7170 | 3.7285 | 4.3393 | 4.3411 | 4.3613 |
| (0.375, 0.5, −0.25) | 3.6276 | 3.7181 | 3.7283 | 4.3416 | 4.3422 | 4.3618 |
| (0.375, 0.5, 0) | 3.6279 | 3.7166 | 3.7278 | 4.3414 | 4.3426 | 4.3609 |
| (0.375, −0.167, 0.25) | 3.6322 | 3.7197 | 3.7249 | 4.3151 | 4.3165 | 4.3435 |
| (0.375, −0.167, 0) | 3.6301 | 3.7197 | 3.7243 | 4.3151 | 4.3155 | 4.3443 |
| (0.375, −0.167, 0.5) | 3.6347 | 3.7195 | 3.7229 | 4.3126 | 4.3159 | 4.3413 |
| (0.375, −0.167, −0.25) | 3.6325 | 3.7195 | 3.7224 | 4.3108 | 4.3162 | 4.3428 |
| (0.375, −0.333, 0.25) | 3.6307 | 3.7193 | 3.7214 | 4.3296 | 4.3301 | 4.3532 |
| (0.375, −0.333, 0.5) | 3.6329 | 3.7193 | 3.7214 | 4.3301 | 4.3303 | 4.3478 |
| (0.375, −0.333, 0) | 3.6296 | 3.7185 | 3.7200 | 4.3302 | 4.3314 | 4.3527 |
| (0.375, −0.333, −0.25) | 3.6318 | 3.7185 | 3.7200 | 4.3301 | 4.3319 | 4.3476 |
| (0.25, −0.167, 0.25) | 3.5772 | 3.6458 | 3.6764 | 4.3571 | 4.3614 | 4.3785 |
| (0.25, −0.167, 0) | 3.5762 | 3.6460 | 3.6762 | 4.3563 | 4.3581 | 4.3759 |
| (0.25, −0.167, 0.5) | 3.5783 | 3.6460 | 3.6756 | 4.3608 | 4.3619 | 4.3757 |
| (0.25, −0.167, −0.25) | 3.5772 | 3.6462 | 3.6754 | 4.3576 | 4.3600 | 4.3744 |
| (0.25, 0, 0) | 3.5785 | 3.6562 | 3.6752 | 4.3545 | 4.3584 | 4.3765 |
| (0.25, 0, 0.25) | 3.5799 | 3.6558 | 3.6749 | 4.3571 | 4.3627 | 4.3772 |
| (0.25, 0, −0.25) | 3.5796 | 3.6568 | 3.6740 | 4.3563 | 4.3577 | 4.3772 |
| (0.25, 0, 0.5) | 3.5812 | 3.6565 | 3.6738 | 4.3605 | 4.3610 | 4.3780 |
| (0.25, −0.333, 0.25) | 3.5802 | 3.6394 | 3.6730 | 4.3675 | 4.3683 | 4.3875 |
| (0.25, −0.333, 0.5) | 3.5807 | 3.6394 | 3.6728 | 4.3689 | 4.3698 | 4.3839 |
| (0.25, −0.333, 0) | 3.5795 | 3.6389 | 3.6726 | 4.3692 | 4.3694 | 4.3830 |
| (0.25, −0.333, −0.25) | 3.5799 | 3.6389 | 3.6725 | 4.3709 | 4.3710 | 4.3788 |
| (0.25, 0.167, 0) | 3.5842 | 3.6598 | 3.6704 | 4.3662 | 4.3710 | 4.3806 |
| (0.25, 0.167, 0.25) | 3.5860 | 3.6598 | 3.6697 | 4.3690 | 4.3744 | 4.3813 |
| (0.25, 0.167, −0.25) | 3.5850 | 3.6608 | 3.6696 | 4.3686 | 4.3693 | 4.3811 |
| (0.25, 0.167, 0.5) | 3.5868 | 3.6608 | 3.6689 | 4.3714 | 4.3724 | 4.3818 |
| (0.25, 0.5, −0.25) | 3.5852 | 3.6444 | 3.6679 | 4.3791 | 4.3800 | 4.3925 |
| (0.25, 0.5, 0.5) | 3.5863 | 3.6452 | 3.6678 | 4.3774 | 4.3783 | 4.3928 |
| (0.25, 0.5, 0) | 3.5854 | 3.6441 | 3.6677 | 4.3789 | 4.3802 | 4.3914 |
| (0.25, 0.5, 0.25) | 3.5865 | 3.6448 | 3.6675 | 4.3771 | 4.3785 | 4.3919 |
| (0.25, 0.333, −0.25) | 3.5880 | 3.6554 | 3.6664 | 4.3826 | 4.3830 | 4.3873 |
| (0.25, 0.333, 0) | 3.5879 | 3.6545 | 3.6663 | 4.3828 | 4.3845 | 4.3855 |
| (0.25, 0.333, 0.25) | 3.5897 | 3.6550 | 3.6657 | 4.3827 | 4.3828 | 4.3859 |
| (0.25, 0.333, 0.5) | 3.5897 | 3.6558 | 3.6656 | 4.3814 | 4.3823 | 4.3880 |
| (0.125, −0.167, 0.25) | 3.3935 | 3.4564 | 3.5020 | 4.4077 | 4.4094 | 4.4183 |
| (0.125, −0.167, 0) | 3.3933 | 3.4564 | 3.5022 | 4.4081 | 4.4104 | 4.4149 |
| (0.125, 0, 0) | 3.4013 | 3.4638 | 3.4989 | 4.4085 | 4.4127 | 4.4145 |
| (0.125, −0.167, 0.5) | 3.3937 | 3.4565 | 3.5019 | 4.4093 | 4.4099 | 4.4216 |
| (0.125, 0, 0.25) | 3.4017 | 3.4638 | 3.4988 | 4.4100 | 4.4123 | 4.4168 |
| (0.125, −0.167, −0.25) | 3.3935 | 3.4565 | 3.5020 | 4.4106 | 4.4109 | 4.4166 |
| (0.125, −0.333, −0.25) | 3.3946 | 3.4493 | 3.4975 | 4.4122 | 4.4134 | 4.4217 |
| (0.125, 0, 0.5) | 3.4020 | 3.4643 | 3.4987 | 4.4126 | 4.4134 | 4.4207 |
| (0.125, 0, −0.25) | 3.4016 | 3.4642 | 3.4988 | 4.4126 | 4.4138 | 4.4166 |
| (0.125, −0.333, 0) | 3.3948 | 3.4495 | 3.4977 | 4.4126 | 4.4137 | 4.4210 |
| (0.125, −0.333, 0.5) | 3.3947 | 3.4496 | 3.4973 | 4.4126 | 4.4127 | 4.4249 |
| (0.125, −0.333, 0.25) | 3.3949 | 3.4498 | 3.4976 | 4.4128 | 4.4129 | 4.4235 |
| (0.125, 0.167, 0) | 3.4120 | 3.4650 | 3.4897 | 4.4159 | 4.4168 | 4.4196 |
| (0.125, 0.167, 0.25) | 3.4126 | 3.4653 | 3.4897 | 4.4163 | 4.4172 | 4.4248 |
| (0.125, 0.167, −0.25) | 3.4121 | 3.4656 | 3.4896 | 4.4166 | 4.4177 | 4.4236 |
| (0.125, 0.167, 0.5) | 3.4127 | 3.4659 | 3.4895 | 4.4172 | 4.4182 | 4.4280 |
| (0.125, 0.5, 0) | 3.4051 | 3.4513 | 3.4890 | 4.4172 | 4.4190 | 4.4229 |
| (0.125, 0.5, −0.25) | 3.4048 | 3.4514 | 3.4889 | 4.4176 | 4.4189 | 4.4242 |
| (0.125, 0.5, 0.25) | 3.4054 | 3.4520 | 3.4890 | 4.4178 | 4.4188 | 4.4238 |
| (0.125, 0.5, 0.5) | 3.4051 | 3.4522 | 3.4888 | 4.4185 | 4.4188 | 4.4251 |
| (0.125, 0.333, 0) | 3.4146 | 3.4594 | 3.4841 | 4.4191 | 4.4198 | 4.4256 |
| (0.125, 0.333, 0.25) | 3.4152 | 3.4601 | 3.4841 | 4.4195 | 4.4195 | 4.4247 |
| (0.125, 0.333, −0.25) | 3.4144 | 3.4599 | 3.4839 | 4.4195 | 4.4207 | 4.4268 |
| (0.125, 0.333, 0.5) | 3.4149 | 3.4605 | 3.4839 | 4.4197 | 4.4202 | 4.4265 |
| (0, 0.333, 0) | 3.2715 | 3.2730 | 3.3107 | 4.4320 | 4.4337 | 4.4368 |
| (0, 0.5, 0) | 3.2658 | 3.2671 | 3.3105 | 4.4320 | 4.4346 | 4.4367 |
| (0, 0, 0) | 3.2819 | 3.2912 | 3.3088 | 4.4321 | 4.4322 | 4.4354 |
| (0, 0.167, 0) | 3.2795 | 3.2840 | 3.3102 | 4.4322 | 4.4326 | 4.4361 |
| (0, 0, 0.25) | 3.2820 | 3.2914 | 3.3087 | 4.4324 | 4.4329 | 4.4352 |
| (0, 0.167, 0.5) | 3.2797 | 3.2841 | 3.3101 | 4.4325 | 4.4330 | 4.4370 |
| (0, 0.167, 0.25) | 3.2799 | 3.2840 | 3.3103 | 4.4326 | 4.4327 | 4.4351 |
| (0, 0.167, −0.25) | 3.2792 | 3.2840 | 3.3100 | 4.4326 | 4.4327 | 4.4377 |
| (0, 0.333, 0.25) | 3.2715 | 3.2737 | 3.3107 | 4.4326 | 4.4337 | 4.4369 |
| (0, 0, 0.5) | 3.2821 | 3.2915 | 3.3087 | 4.4330 | 4.4339 | 4.4346 |
| (0, 0.5, 0.25) | 3.2657 | 3.2676 | 3.3103 | 4.4336 | 4.4350 | 4.4382 |
| (0, 0.333, −0.25) | 3.2716 | 3.2727 | 3.3104 | 4.4337 | 4.4342 | 4.4390 |
| (0, 0.333, 0.5) | 3.2715 | 3.2734 | 3.3104 | 4.4341 | 4.4342 | 4.4393 |
| (0, 0.5, 0.5) | 3.2657 | 3.2680 | 3.3100 | 4.4354 | 4.4356 | 4.4397 |

BoltzTraP2 returned 3.7425 eV for the valence band's top and 4.2853 eV for the conduction band's bottom. Their difference is a gap of 0.543 eV, against 0.000 eV in the run that relaxed the cell, which had rVV10 and other settings, and no Hubbard term. The gap is left as it is, with no hybrid's correction.

A series can swing between its points, so 40 further k-points beside the edges were calculated and kept out of the fit:

| k | V1 calculated | V1 fitted | C1 calculated | C1 fitted |
| --- | --- | --- | --- | --- |
| (0.371, 0.174, 0.018) | 3.7373 | 3.7372 | 4.3223 | 4.3223 |
| (0.395, 0.148, 0.013) | 3.7388 | 3.7393 | 4.3137 | 4.3136 |
| (0.387, 0.214, −0.048) | 3.7401 | 3.7403 | 4.3222 | 4.3224 |
| (0.426, 0.129, −0.088) | 3.7374 | 3.7380 | 4.3052 | 4.3050 |
| (0.371, 0.174, 0.268) | 3.7370 | 3.7369 | 4.3220 | 4.3221 |
| (0.395, 0.148, 0.263) | 3.7384 | 3.7389 | 4.3131 | 4.3129 |
| (0.387, 0.214, 0.202) | 3.7395 | 3.7398 | 4.3214 | 4.3216 |
| (0.426, 0.129, 0.162) | 3.7366 | 3.7371 | 4.3049 | 4.3046 |
| (0.371, 0.174, −0.482) | 3.7381 | 3.7380 | 4.3201 | 4.3201 |
| (0.395, 0.148, −0.487) | 3.7394 | 3.7399 | 4.3099 | 4.3097 |
| (0.387, 0.214, 0.452) | 3.7405 | 3.7407 | 4.3201 | 4.3201 |
| (0.426, 0.129, 0.412) | 3.7370 | 3.7375 | 4.3010 | 4.3007 |
| (0.371, 0.174, −0.232) | 3.7384 | 3.7382 | 4.3210 | 4.3210 |
| (0.395, 0.148, −0.237) | 3.7398 | 3.7403 | 4.3113 | 4.3111 |
| (0.387, 0.214, −0.298) | 3.7410 | 3.7413 | 4.3202 | 4.3204 |
| (0.426, 0.129, −0.338) | 3.7378 | 3.7384 | 4.3006 | 4.3003 |
| (0.371, 0.341, −0.482) | 3.7371 | 3.7369 | 4.3377 | 4.3377 |
| (0.395, 0.315, −0.487) | 3.7410 | 3.7415 | 4.3289 | 4.3290 |
| (0.387, 0.381, 0.452) | 3.7381 | 3.7384 | 4.3356 | 4.3356 |
| (0.426, 0.295, 0.412) | 3.7407 | 3.7414 | 4.3197 | 4.3198 |
| (0.496, 0.007, 0.018) | 3.7275 | 3.7275 | 4.2930 | 4.2930 |
| (−0.48, −0.019, 0.013) | 3.7282 | 3.7283 | 4.2936 | 4.2936 |
| (−0.488, 0.047, −0.048) | 3.7274 | 3.7276 | 4.2937 | 4.2937 |
| (−0.449, −0.038, −0.088) | 3.7310 | 3.7315 | 4.2971 | 4.2969 |
| (0.496, 0.007, 0.268) | 3.7273 | 3.7274 | 4.2888 | 4.2888 |
| (−0.48, −0.019, 0.263) | 3.7282 | 3.7284 | 4.2891 | 4.2891 |
| (−0.488, 0.047, 0.202) | 3.7271 | 3.7273 | 4.2905 | 4.2904 |
| (−0.449, −0.038, 0.162) | 3.7315 | 3.7320 | 4.2944 | 4.2943 |
| (0.496, 0.007, −0.482) | 3.7272 | 3.7273 | 4.2853 | 4.2854 |
| (−0.48, −0.019, −0.487) | 3.7279 | 3.7280 | 4.2861 | 4.2861 |
| (−0.488, 0.047, 0.452) | 3.7269 | 3.7272 | 4.2861 | 4.2861 |
| (−0.449, −0.038, 0.412) | 3.7312 | 3.7317 | 4.2898 | 4.2897 |
| (0.496, 0.174, 0.268) | 3.7293 | 3.7293 | 4.2975 | 4.2976 |
| (−0.48, 0.148, 0.263) | 3.7268 | 3.7271 | 4.2946 | 4.2946 |
| (−0.488, 0.214, 0.202) | 3.7285 | 3.7286 | 4.3025 | 4.3027 |
| (−0.449, 0.129, 0.162) | 3.7258 | 3.7266 | 4.2967 | 4.2967 |
| (0.496, 0.174, −0.482) | 3.7301 | 3.7301 | 4.2954 | 4.2955 |
| (−0.48, 0.148, −0.487) | 3.7273 | 3.7277 | 4.2928 | 4.2928 |
| (−0.488, 0.214, 0.452) | 3.7291 | 3.7293 | 4.2997 | 4.3000 |
| (−0.449, 0.129, 0.412) | 3.7257 | 3.7266 | 4.2930 | 4.2931 |

Over all the bands, weighted by how near each level is to its edge, the root mean square miss is 0.3 meV. The series overshoots the calculated edges by 4 meV at most.

### Valleys and band edges

A valley is a minimum of a band's distance from the gap. Minima with a barrier of under 15 meV between them count as one valley, which is placed at a point of symmetry if it holds one, and its depth is that of its lowest point. These lie within 0.3 eV of their edge. Copies are those that symmetry makes, less any that are joined in that way, and more copies or bands hold more carriers at the same energy. Each band here holds one electron to a cell, since the two spins are counted apart.

| Carriers | k | Depth (eV) | Copies | Bands |
| --- | --- | --- | --- | --- |
| holes | (0.5, 0.5, 0.5) | 0.000 | 1 | 1 |
| holes | (0.375, −0.042, 0.056) | 0.017 | 2 | 1 |
| holes | (0.5, 0, 0.5) | 0.107 | 1 | 1 |
| holes | (−0.347, −0.354, −0.333) | 0.109 | 2 | 1 |
| electrons | (0.5, 0, 0.5) | 0.000 | 1 | 2 |
| electrons | (0.5, 0, 0) | 0.044 | 1 | 2 |
| electrons | (0.5, 0, 0.5) | 0.077 | 1 | 2 |
| electrons | (0.5, 0.5, 0.5) | 0.110 | 1 | 2 |

The highest valence band is 0.47 eV wide among the calculated points, and the lowest conduction band 0.15 eV.

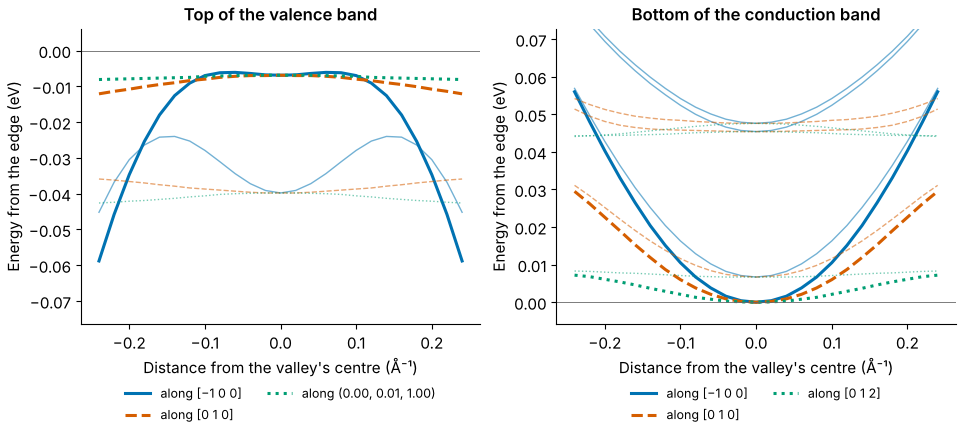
The interpolated bands of K4CrIr2O8 (S6) near each edge, in r²SCAN+U, along the three principal axes of that side's conductivity. Thick lines are the band at the edge, and thin ones any of the next three that come into view. The two panels have their own scales.

The band at the holes' edge, in eV from that edge, through k = (0.5, 0.5, 0.5):

| Distance (Å⁻¹) | Along [−1 0 0] | Along [0 1 0] | Along (0.00, 0.01, 1.00) |
| --- | --- | --- | --- |
| −0.24 | −0.0588 | −0.0121 | −0.0081 |
| −0.22 | −0.0458 | −0.0114 | −0.0080 |
| −0.20 | −0.0347 | −0.0108 | −0.0079 |
| −0.18 | −0.0254 | −0.0101 | −0.0078 |
| −0.16 | −0.0180 | −0.0095 | −0.0077 |
| −0.14 | −0.0126 | −0.0090 | −0.0076 |
| −0.12 | −0.0091 | −0.0084 | −0.0075 |
| −0.10 | −0.0070 | −0.0080 | −0.0072 |
| −0.08 | −0.0062 | −0.0075 | −0.0071 |
| −0.06 | −0.0061 | −0.0072 | −0.0070 |
| −0.04 | −0.0064 | −0.0070 | −0.0069 |
| −0.02 | −0.0068 | −0.0070 | −0.0069 |
| 0.00 | −0.0069 | −0.0069 | −0.0069 |
| 0.02 | −0.0068 | −0.0070 | −0.0069 |
| 0.04 | −0.0064 | −0.0070 | −0.0069 |
| 0.06 | −0.0061 | −0.0072 | −0.0070 |
| 0.08 | −0.0062 | −0.0075 | −0.0071 |
| 0.10 | −0.0070 | −0.0080 | −0.0072 |
| 0.12 | −0.0091 | −0.0084 | −0.0075 |
| 0.14 | −0.0126 | −0.0090 | −0.0076 |
| 0.16 | −0.0180 | −0.0095 | −0.0077 |
| 0.18 | −0.0254 | −0.0101 | −0.0078 |
| 0.20 | −0.0347 | −0.0108 | −0.0079 |
| 0.22 | −0.0458 | −0.0114 | −0.0080 |
| 0.24 | −0.0588 | −0.0121 | −0.0081 |

Its rise is its mean move away from the gap at ±0.04 Å⁻¹, and a parabola has m/mₑ = 3.81 eV Å² × k² over that rise. These masses are the fitted series' at this one point, and the next section's average over all the warm carriers.

| Along | Rise (meV) | Mass (mₑ) |
| --- | --- | --- |
| [−1 0 0] | −0.50 | bends towards the gap |
| [0 1 0] | 0.10 | flat |
| (0.00, 0.01, 1.00) | 0.00 | flat |

The band at the electrons' edge, in eV from that edge, through k = (0.5, 0, 0.5):

| Distance (Å⁻¹) | Along [−1 0 0] | Along [0 1 0] | Along [0 1 2] |
| --- | --- | --- | --- |
| −0.24 | 0.0560 | 0.0295 | 0.0072 |
| −0.22 | 0.0480 | 0.0262 | 0.0068 |
| −0.20 | 0.0403 | 0.0226 | 0.0061 |
| −0.18 | 0.0331 | 0.0190 | 0.0054 |
| −0.16 | 0.0265 | 0.0153 | 0.0046 |
| −0.14 | 0.0204 | 0.0119 | 0.0037 |
| −0.12 | 0.0151 | 0.0087 | 0.0029 |
| −0.10 | 0.0105 | 0.0060 | 0.0021 |
| −0.08 | 0.0067 | 0.0038 | 0.0013 |
| −0.06 | 0.0038 | 0.0021 | 0.0008 |
| −0.04 | 0.0016 | 0.0009 | 0.0003 |
| −0.02 | 0.0004 | 0.0002 | 0.0001 |
| 0.00 | 0.0000 | 0.0000 | 0.0000 |
| 0.02 | 0.0004 | 0.0002 | 0.0001 |
| 0.04 | 0.0016 | 0.0009 | 0.0003 |
| 0.06 | 0.0038 | 0.0021 | 0.0008 |
| 0.08 | 0.0067 | 0.0038 | 0.0013 |
| 0.10 | 0.0105 | 0.0060 | 0.0021 |
| 0.12 | 0.0151 | 0.0087 | 0.0029 |
| 0.14 | 0.0204 | 0.0119 | 0.0037 |
| 0.16 | 0.0265 | 0.0153 | 0.0046 |
| 0.18 | 0.0331 | 0.0190 | 0.0054 |
| 0.20 | 0.0403 | 0.0226 | 0.0061 |
| 0.22 | 0.0480 | 0.0262 | 0.0068 |
| 0.24 | 0.0560 | 0.0295 | 0.0072 |

Its rises and masses are found in the same way.

| Along | Rise (meV) | Mass (mₑ) |
| --- | --- | --- |
| [−1 0 0] | 1.60 | 3.8 |
| [0 1 0] | 0.90 | 6.8 |
| [0 1 2] | 0.30 | 20 |

### Effective masses

The mass that counts for conduction averages over every valley and band that the carriers occupy. With one time τ between collisions, σ = ne²τ/m, so the calculated σ/τ and n give the tensor 1/m without any knowledge of τ.

For holes at 300 K, BoltzTraP2 returned these densities and conductivities, with σ/τ in 10¹⁶ S/(m s):

| Fermi level into the band (eV) | Holes per cm³ | xx | xy | xz | yy | yz | zz |
| --- | --- | --- | --- | --- | --- | --- | --- |
| −0.290 | 1.01×10¹⁶ | 0.0093 | −0.0001 | 0.0000 | 0.0003 | 0.0000 | 0.0000 |
| −0.270 | 2.19×10¹⁶ | 0.0202 | −0.0003 | 0.0000 | 0.0006 | 0.0000 | 0.0000 |
| −0.250 | 4.76×10¹⁶ | 0.0439 | −0.0006 | −0.0001 | 0.0012 | 0.0000 | 0.0001 |
| −0.230 | 1.03×10¹⁷ | 0.0951 | −0.0014 | −0.0002 | 0.0027 | 0.0000 | 0.0001 |
| −0.210 | 2.23×10¹⁷ | 0.2060 | −0.0031 | −0.0004 | 0.0058 | 0.0000 | 0.0002 |
| −0.190 | 4.84×10¹⁷ | 0.4465 | −0.0066 | −0.0008 | 0.0127 | −0.0001 | 0.0005 |
| −0.170 | 1.05×10¹⁸ | 0.9676 | −0.0143 | −0.0018 | 0.0274 | −0.0001 | 0.0011 |
| −0.150 | 2.27×10¹⁸ | 2.0958 | −0.0310 | −0.0039 | 0.0594 | −0.0003 | 0.0024 |
| −0.130 | 4.92×10¹⁸ | 4.5354 | −0.0668 | −0.0085 | 0.1282 | −0.0006 | 0.0053 |
| −0.110 | 1.06×10¹⁹ | 9.7958 | −0.1433 | −0.0185 | 0.2758 | −0.0013 | 0.0113 |
| −0.090 | 2.28×10¹⁹ | 21.0709 | −0.3041 | −0.0398 | 0.5880 | −0.0028 | 0.0243 |
| −0.070 | 4.86×10¹⁹ | 44.9318 | −0.6296 | −0.0853 | 1.2305 | −0.0058 | 0.0512 |

Between those rows, the 1.0×10¹⁷ holes per cm³ of a net doping of 10¹⁷ have this σ/τ, in the same unit:

```
    0.095875    -0.001420    -0.000180
   -0.001420     0.002720    -0.000013
   -0.000180    -0.000013     0.000112
```

Dividing by ne²/mₑ = 0.2930, also in that unit, gives 1/m in 1/mₑ:

```
    0.32720    -0.00485    -0.00062
   -0.00485     0.00928    -0.00005
   -0.00062    -0.00005     0.00038
```

Its principal masses are 3.1 along [1 0 0], over 30 along [0 1 0] and over 30 along (0.00, 0.01, 1.00). The conductivity mass of grains side by side is their harmonic mean, 8.91 mₑ. The Fermi level lies 0.230 eV from the edge, inside the gap, where one parabolic band of free electrons would hold 3.46×10¹⁵ per cm³. The density-of-states mass is therefore (1.04×10¹⁷/3.46×10¹⁵)^(2/3) = 9.66 mₑ.

With four different tenths of the k-points left out of the fit, though never the two at the edges, the conductivity mass is 8.976, 8.921, 8.907 and 8.936. Its largest change, 0.071 mₑ, is taken as the error from the sampling.

For electrons at 300 K, BoltzTraP2 returned these densities and conductivities, with σ/τ in 10¹⁶ S/(m s):

| Fermi level into the band (eV) | Electrons per cm³ | xx | xy | xz | yy | yz | zz |
| --- | --- | --- | --- | --- | --- | --- | --- |
| −0.283 | 1.28×10¹⁶ | 0.0060 | −0.0002 | 0.0000 | 0.0014 | 0.0000 | 0.0001 |
| −0.263 | 2.78×10¹⁶ | 0.0130 | −0.0005 | 0.0000 | 0.0031 | −0.0001 | 0.0001 |
| −0.243 | 6.02×10¹⁶ | 0.0282 | −0.0011 | 0.0001 | 0.0068 | −0.0001 | 0.0002 |
| −0.223 | 1.31×10¹⁷ | 0.0611 | −0.0024 | 0.0001 | 0.0146 | −0.0003 | 0.0005 |
| −0.203 | 2.83×10¹⁷ | 0.1323 | −0.0051 | 0.0003 | 0.0317 | −0.0006 | 0.0011 |
| −0.183 | 6.13×10¹⁷ | 0.2868 | −0.0111 | 0.0005 | 0.0687 | −0.0014 | 0.0024 |
| −0.163 | 1.33×10¹⁸ | 0.6214 | −0.0240 | 0.0012 | 0.1489 | −0.0030 | 0.0052 |
| −0.143 | 2.88×10¹⁸ | 1.3459 | −0.0520 | 0.0026 | 0.3224 | −0.0066 | 0.0113 |
| −0.123 | 6.23×10¹⁸ | 2.9124 | −0.1124 | 0.0055 | 0.6967 | −0.0142 | 0.0245 |
| −0.103 | 1.35×10¹⁹ | 6.2895 | −0.2420 | 0.0118 | 1.5009 | −0.0305 | 0.0526 |
| −0.083 | 2.90×10¹⁹ | 13.5246 | −0.5174 | 0.0249 | 3.2103 | −0.0651 | 0.1122 |
| −0.063 | 6.21×10¹⁹ | 28.8227 | −1.0889 | 0.0505 | 6.7648 | −0.1366 | 0.2350 |

Between those rows, the 1.0×10¹⁷ electrons per cm³ of a net doping of 10¹⁷ have this σ/τ, in the same unit:

```
    0.048615    -0.001880     0.000093
   -0.001880     0.011655    -0.000237
    0.000093    -0.000237     0.000410
```

Dividing by ne²/mₑ = 0.2930, also in that unit, gives 1/m in 1/mₑ:

```
    0.16591    -0.00642     0.00032
   -0.00642     0.03977    -0.00081
    0.00032    -0.00081     0.00140
```

Its principal masses are 6.0 along [1 0 0], 25 along [0 1 0] and over 30 along [0 1 2]. The conductivity mass of grains side by side is their harmonic mean, 14.5 mₑ. The Fermi level lies 0.229 eV from the edge, inside the gap, where one parabolic band of free electrons would hold 3.61×10¹⁵ per cm³. The density-of-states mass is therefore (1.04×10¹⁷/3.61×10¹⁵)^(2/3) = 9.39 mₑ.

With four different tenths of the k-points left out of the fit, though never the two at the edges, the conductivity mass is 14.51, 14.50, 14.48 and 14.48. Its largest change, 0.022 mₑ, is taken as the error from the sampling. BoltzTraP2's four fits and sums, for both carriers, took 17 s on 4 CPUs (AMD EPYC).

Hotter carriers reach further from the edge, where a band is no longer a parabola and other valleys begin:

| Carriers | T (K) | Lightest | Middle | Heaviest | Conductivity mass | Density-of-states mass |
| --- | --- | --- | --- | --- | --- | --- |
| holes | 300 | 3.06 | over 30 | over 30 | 8.91 | 9.66 |
| holes | 600 | 2.69 | over 30 | over 30 | 7.97 | 7.16 |
| holes | 900 | 2.52 | over 30 | over 30 | 7.51 | 5.91 |
| electrons | 300 | 6.02 | 25.3 | over 30 | 14.5 | 9.39 |
| electrons | 600 | 10.3 | over 30 | over 30 | 26.1 | 10.2 |
| electrons | 900 | 15.4 | over 30 | over 30 | over 30 | 9.74 |

### The undoped crystal

A band holds carriers as N = 2(m kT/2πħ²)^(3/2) levels at its edge would, with m the density-of-states mass above. Heat then excites nᵢ = √(N_c N_v) exp(−E_g/2kT) of each kind. The gap is 0.543 eV, as these bands have it, and is kept at its value for atoms at rest.

| T (K) | N_c (per cm³) | N_v (per cm³) | E_g/2kT | nᵢ (per cm³) | Fermi level above the valence top (eV) |
| --- | --- | --- | --- | --- | --- |
| 300 | 7.22×10²⁰ | 7.54×10²⁰ | 10.50 | 2.04×10¹⁶ | 0.272 |
| 600 | 2.30×10²¹ | 1.36×10²¹ | 5.25 | 9.29×10¹⁸ | 0.258 |
| 900 | 3.96×10²¹ | 1.88×10²¹ | 3.50 | 8.24×10¹⁹ | 0.242 |

### Limits

A mass's error bar is its largest change when a tenth of the k-points is left out of the fit. That covers the sampling alone, and not the functional or the model. Two of the electrons' bands meet within 0.1 eV of the edge. The series rounds such a crossing, which can move the mass by more than its error bar. Any open shell's filling is the one in which the run settled, and wasn't compared with others. No Boltzmann mobility is given. Moments that heat has disordered would scatter the carriers and change their bands, which this calculation leaves out. Whether the crystal can be doped is a question for its defects.

## Thermoelectric transport in K4CrIr2O8 (S6)

The bands are VASP's, in r²SCAN, with a Hubbard U where the polymorph has one.

The values are those of state S6, which stands for the polymorph. The bands, and any rates of scattering, are those of the calculation of the carriers.

### From the bands alone

The Seebeck coefficient S is the mean entropy that a carrier takes with it, over its charge. It depends on how the time between collisions changes with energy, and not on its size, so with few carriers, all of one kind, the bands nearly settle it. Rigid bands are filled to each doping. Two simple models show how much it hangs on the scattering: one time for all carriers, and a rate in proportion to the density of states, as sound waves give. σ/τ is the conductivity for each second of that one time. A mean S is tr(σS)/tr σ, in which each direction counts by its conductivity, so off-diagonal terms can put it outside the three entries shown. The second model's rate can turn the sign of S, which is that model's doing and no prediction. Where heat excites about as many carriers as the doping gives, electrons and holes cancel in S, which then hangs on the gap and on the ratio of their times.

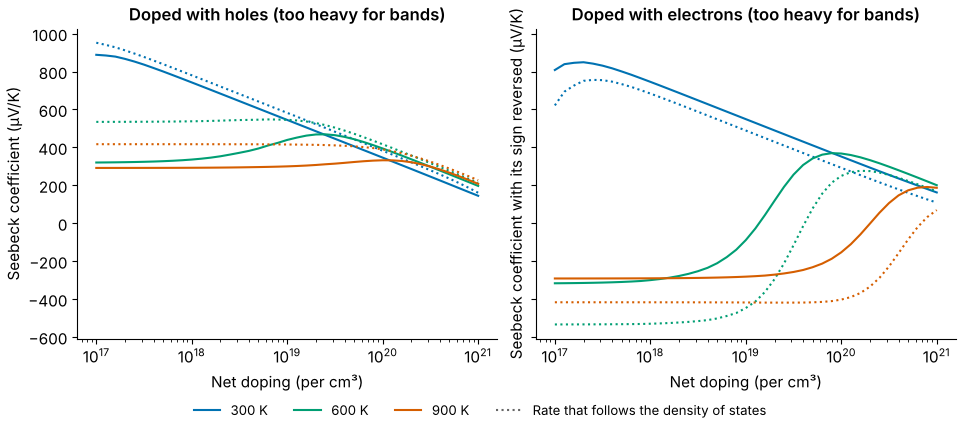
The Seebeck coefficient of K4CrIr2O8 (S6) from its bands alone, for grains side by side. Solid lines give every carrier the same time between collisions, and dotted ones a rate of scattering in proportion to the density of states. Where the carriers are too heavy for bands, the values are only formal.

With holes, which are too heavy for band transport, so that these are formal values, BoltzTraP2's sums give the following, with S in μV/K:

| T (K) | Net doping per cm³ | Fermi level into the band (eV) | S xx | S yy | S zz | Mean S | Mean S in the second model | σ/τ (S/(m s)) |
| --- | --- | --- | --- | --- | --- | --- | --- | --- |
| 300 | 10¹⁷ | −0.230 | +901 | +556 | +618 | +888 | +952 | 3.37×10¹⁴ |
| 300 | 3×10¹⁷ | −0.202 | +845 | +709 | +743 | +840 | +881 | 9.56×10¹⁴ |
| 300 | 10¹⁸ | −0.171 | +747 | +643 | +672 | +743 | +780 | 3.17×10¹⁵ |
| 300 | 3×10¹⁸ | −0.143 | +652 | +552 | +581 | +648 | +686 | 9.49×10¹⁵ |
| 300 | 10¹⁹ | −0.112 | +549 | +448 | +477 | +545 | +582 | 3.16×10¹⁶ |
| 300 | 3×10¹⁹ | −0.083 | +454 | +353 | +382 | +450 | +487 | 9.50×10¹⁶ |
| 300 | 10²⁰ | −0.050 | +350 | +248 | +277 | +346 | +382 | 3.17×10¹⁷ |
| 300 | 3×10²⁰ | −0.018 | +253 | +150 | +179 | +250 | +284 | 9.57×10¹⁷ |
| 300 | 10²¹ | +0.029 | +146 | +42 | +76 | +145 | +161 | 3.30×10¹⁸ |
| 600 | 10¹⁷ | −0.258 | +353 | −359 | −282 | +320 | +535 | 4.31×10¹⁶ |
| 600 | 3×10¹⁷ | −0.257 | +356 | −356 | −278 | +324 | +535 | 4.33×10¹⁶ |
| 600 | 10¹⁸ | −0.255 | +367 | −345 | −265 | +336 | +538 | 4.43×10¹⁶ |
| 600 | 3×10¹⁸ | −0.249 | +397 | −310 | −220 | +370 | +544 | 4.71×10¹⁶ |
| 600 | 10¹⁹ | −0.231 | +456 | −167 | −57 | +439 | +546 | 6.10×10¹⁶ |
| 600 | 3×10¹⁹ | −0.192 | +471 | +139 | +224 | +465 | +507 | 1.18×10¹⁷ |
| 600 | 10²⁰ | −0.132 | +396 | +264 | +299 | +394 | +416 | 3.59×10¹⁷ |
| 600 | 3×10²⁰ | −0.072 | +304 | +199 | +226 | +302 | +321 | 1.08×10¹⁸ |
| 600 | 10²¹ | +0.007 | +198 | +98 | +123 | +197 | +213 | 3.72×10¹⁸ |
| 900 | 10¹⁷ | −0.242 | +309 | −264 | −199 | +292 | +417 | 3.65×10¹⁷ |
| 900 | 3×10¹⁷ | −0.242 | +309 | −264 | −199 | +292 | +417 | 3.65×10¹⁷ |
| 900 | 10¹⁸ | −0.242 | +310 | −263 | −198 | +292 | +417 | 3.66×10¹⁷ |
| 900 | 3×10¹⁸ | −0.241 | +312 | −261 | −195 | +294 | +417 | 3.69×10¹⁷ |
| 900 | 10¹⁹ | −0.237 | +316 | −253 | −184 | +300 | +415 | 3.80×10¹⁷ |
| 900 | 3×10¹⁹ | −0.228 | +327 | −228 | −151 | +313 | +411 | 4.16×10¹⁷ |
| 900 | 10²⁰ | −0.196 | +339 | −121 | −32 | +332 | +389 | 5.78×10¹⁷ |
| 900 | 3×10²⁰ | −0.130 | +304 | +76 | +132 | +302 | +329 | 1.22×10¹⁸ |
| 900 | 10²¹ | −0.024 | +208 | +105 | +117 | +208 | +227 | 3.89×10¹⁸ |

With four different tenths of the k-points left out of the fit, the mean S at 300 K and 10¹⁹ holes per cm³ is +545.5, +545.5, +545.5 and +545.7.

With electrons, which are too heavy for band transport, so that these are formal values, BoltzTraP2's sums give the following, with S in μV/K:

| T (K) | Net doping per cm³ | Fermi level into the band (eV) | S xx | S yy | S zz | Mean S | Mean S in the second model | σ/τ (S/(m s)) |
| --- | --- | --- | --- | --- | --- | --- | --- | --- |
| 300 | 10¹⁷ | −0.229 | −792 | −876 | −868 | −808 | −621 | 2.16×10¹⁴ |
| 300 | 3×10¹⁷ | −0.201 | −843 | −802 | −796 | −834 | −756 | 5.91×10¹⁴ |
| 300 | 10¹⁸ | −0.170 | −758 | −700 | −695 | −746 | −684 | 1.95×10¹⁵ |
| 300 | 3×10¹⁸ | −0.142 | −665 | −606 | −601 | −653 | −592 | 5.83×10¹⁵ |
| 300 | 10¹⁹ | −0.111 | −561 | −502 | −498 | −549 | −489 | 1.94×10¹⁶ |
| 300 | 3×10¹⁹ | −0.082 | −467 | −408 | −404 | −455 | −395 | 5.80×10¹⁶ |
| 300 | 10²⁰ | −0.050 | −364 | −305 | −303 | −352 | −292 | 1.91×10¹⁷ |
| 300 | 3×10²⁰ | −0.020 | −270 | −213 | −218 | −259 | −201 | 5.52×10¹⁷ |
| 300 | 10²¹ | +0.018 | −170 | −120 | −140 | −162 | −109 | 1.64×10¹⁸ |
| 600 | 10¹⁷ | −0.285 | +350 | −362 | −286 | +317 | +534 | 4.28×10¹⁶ |
| 600 | 3×10¹⁷ | −0.284 | +347 | −365 | −290 | +313 | +533 | 4.25×10¹⁶ |
| 600 | 10¹⁸ | −0.282 | +335 | −375 | −303 | +300 | +530 | 4.17×10¹⁶ |
| 600 | 3×10¹⁸ | −0.277 | +295 | −400 | −338 | +256 | +517 | 3.99×10¹⁶ |
| 600 | 10¹⁹ | −0.258 | +135 | −452 | −416 | +89 | +447 | 3.66×10¹⁶ |
| 600 | 3×10¹⁹ | −0.220 | −212 | −461 | −455 | −243 | +139 | 4.46×10¹⁶ |
| 600 | 10²⁰ | −0.161 | −365 | −385 | −390 | −368 | −250 | 1.11×10¹⁷ |
| 600 | 3×10²⁰ | −0.103 | −304 | −294 | −300 | −302 | −258 | 3.16×10¹⁷ |
| 600 | 10²¹ | −0.036 | −202 | −194 | −200 | −201 | −168 | 9.72×10¹⁷ |
| 900 | 10¹⁷ | −0.301 | +309 | −264 | −200 | +291 | +417 | 3.64×10¹⁷ |
| 900 | 3×10¹⁷ | −0.301 | +309 | −265 | −200 | +291 | +417 | 3.64×10¹⁷ |
| 900 | 10¹⁸ | −0.300 | +308 | −265 | −201 | +291 | +417 | 3.63×10¹⁷ |
| 900 | 3×10¹⁸ | −0.299 | +307 | −267 | −204 | +289 | +417 | 3.60×10¹⁷ |
| 900 | 10¹⁹ | −0.296 | +301 | −274 | −214 | +282 | +418 | 3.50×10¹⁷ |
| 900 | 3×10¹⁹ | −0.286 | +281 | −291 | −240 | +259 | +419 | 3.25×10¹⁷ |
| 900 | 10²⁰ | −0.255 | +185 | −320 | −293 | +153 | +403 | 2.76×10¹⁷ |
| 900 | 3×10²⁰ | −0.193 | −70 | −301 | −299 | −96 | +243 | 3.03×10¹⁷ |
| 900 | 10²¹ | −0.099 | −182 | −215 | −220 | −187 | −69 | 6.88×10¹⁷ |

With four different tenths of the k-points left out of the fit, the mean S at 300 K and 10¹⁹ electrons per cm³ is −549.2, −549.0, −548.9 and −548.8.

### Limits

The error bar on a Seebeck coefficient from the bands alone is its largest change when a tenth of the k-points is left out of the fit. That covers the sampling alone, and not the functional or the model. Two of the electrons' bands meet within 0.1 eV of the edge. The series rounds such a crossing, which can move the mass by more than its error bar. U − J is 2.1 eV on Ir d, as fixed by matching HSE06's moment in this compound. In the run that relaxed it, with no Hubbard term, the cell was a metal. The moments were started opposed, as in the lowest of the calculated orders that fit this cell, with a net 0 μB, and the cell ended with 0.0. That state is kept at every temperature. Any open shell's filling is the one in which the run settled, and wasn't compared with others. No power factor is given. Moments that heat has disordered would scatter the carriers and change their bands, which this calculation leaves out. The holes are so heavy that they may hop, and the Seebeck coefficient of a band then doesn't apply. The electrons are so heavy that they may hop, and the Seebeck coefficient of a band then doesn't apply. The bands are taken as rigid, and as they are at 0 K. Whether the crystal can be doped so far, or survives these temperatures, isn't decided here.
